# Simulated properties of Cr2Se2O7, polymorph S2

The nominal charges in Cr2Se2O7 are Cr +3, Se +4 and O -2. A structure search gave the polymorphs and their orderings their names. “The learned potential” is the interatomic potential of that search. Our DFT code, like VASP, is a plane-wave DFT code. r²SCAN+EpsX is a hybrid whose share of exact exchange is set by the crystal's calculated ε∞. These logs supplement a report on the compound, whose other calculations supply the inputs that aren't derived here.

S2, an ordered state, as relaxed in r²SCAN+rVV10 with no U, in fractional coordinates:
P1; a 5.031, b 7.176, c 7.899, α 76.3, β 84.2, γ 89.8
Cr 0.692 0.680 0.708
Cr 0.272 0.316 0.282
Cr 0.213 0.470 0.658
Cr 0.768 0.520 0.342
Se 0.168 0.850 0.373
Se 0.617 0.137 0.627
Se 0.392 0.735 0.998
Se 0.841 0.260 0.024
O 0.453 0.573 0.192
O 0.556 0.569 0.540
O 0.333 0.204 0.732
O 0.055 0.734 0.592
O 0.362 0.583 0.860
O 0.513 0.231 0.089
O 0.068 0.415 0.459
O 0.069 0.076 0.368
O 0.525 0.920 0.599
O 0.859 0.423 0.817
O 0.710 0.803 0.916
O 0.967 0.416 0.141
O 0.584 0.264 0.411
O 0.921 0.780 0.267
Cr has 6 O at 1.89–2.15 Å; Se has 3 O at 1.67–1.77 Å.
By those neighbours, the Cr polyhedra share corners and edges with one another and form chains; no two Se share an anion. All the bonds between cations and anions together form a three-dimensional network.

A calculation below may use another cell or other axes, or relax the structure again.

## Magnetism of Cr2Se2O7, polymorph S2

These runs look for the magnetic ground state. They fix a Hubbard U, try several fillings of the open shells, and go on to compare spin orders where there are any to compare.

Starting structure, polymorph S2, as r²SCAN+rVV10 relaxed it
atoms  volume (Å³ an atom)
22     12.525

Our DFT code, linear response in r²SCAN+U, polymorph S2, in a first state, with U in = Cr 4.0 eV, cell repeated 2×1×1
Crystal: 44 atoms, lattice volume = 551.095 Å³
Cr (atom 14 and its equivalents): n₀ = 4.1864, χ₀ = -0.2084 eV⁻¹, χ = -0.1190 eV⁻¹, U = 3.607 eV
Cr (atom 15 and its equivalents): n₀ = 4.1672, χ₀ = -0.2064 eV⁻¹, χ = -0.1183 eV⁻¹, U = 3.607 eV
Cr (atom 16 and its equivalents): n₀ = 4.1593, χ₀ = -0.2132 eV⁻¹, χ = -0.1204 eV⁻¹, U = 3.609 eV
Cr (atom 17 and its equivalents): n₀ = 4.1768, χ₀ = -0.2080 eV⁻¹, χ = -0.1186 eV⁻¹, U = 3.619 eV

Our DFT code, linear response in r²SCAN+U, polymorph S2, in the lowest state of the search below, with U in = Cr 3.61 eV, cell repeated 2×1×1
Crystal: 44 atoms, lattice volume = 551.095 Å³
Cr (atom 14 and its equivalents): n₀ = 4.1975, χ₀ = -0.2116 eV⁻¹, χ = -0.1199 eV⁻¹, U = 3.609 eV
Cr (atom 15 and its equivalents): n₀ = 4.1782, χ₀ = -0.2094 eV⁻¹, χ = -0.1193 eV⁻¹, U = 3.609 eV
Cr (atom 16 and its equivalents): n₀ = 4.1708, χ₀ = -0.2166 eV⁻¹, χ = -0.1215 eV⁻¹, U = 3.612 eV
Cr (atom 17 and its equivalents): n₀ = 4.1880, χ₀ = -0.2112 eV⁻¹, χ = -0.1196 eV⁻¹, U = 3.623 eV

U by element, polymorph S2. The U used comes from the state before the last search, as the mean over that element's sites, and the last column is how far it moves when recalculated in that search's lowest state
element  U used (eV)  from             change (eV)
Cr       3.61         linear response  0.0

Occupation-matrix control in r²SCAN+U, polymorph S2, Cr with 3 electrons: 12 of 12 starts converged (the shell has 10 high-spin fillings), and the lowest 10 are listed
start                  above lowest (eV an ion)  gap (eV)  moments (μB)
↑ xz yz xy, ↓ none     0.0000                    2.61      Cr |m| 2.39 to 2.44
↑ z2 xz yz, ↓ none     0.0000                    2.61      Cr |m| 2.39 to 2.44
↑ xz yz x2-y2, ↓ none  0.0000                    2.61      Cr |m| 2.39 to 2.44
↑ z2 xz xy, ↓ none     0.0000                    2.61      Cr |m| 2.39 to 2.44
↑ z2 yz xy, ↓ none     0.0000                    2.61      Cr |m| 2.39 to 2.44
↑ xz x2-y2 xy, ↓ none  0.0000                    2.61      Cr |m| 2.39 to 2.44
↑ yz x2-y2 xy, ↓ none  0.0000                    2.61      Cr |m| 2.39 to 2.44
↑ z2 xz x2-y2, ↓ none  0.0000                    2.61      Cr |m| 2.39 to 2.44
↑ z2 x2-y2 xy, ↓ none  0.0000                    2.61      Cr |m| 2.39 to 2.44
↑ z2 yz x2-y2, ↓ none  0.4149                    1.06      Cr |m| 2.39 to 2.45

Our DFT code, U-ramping in r²SCAN+U, polymorph S2 (some columns)
ramp step   1: up U = 0.0000 eV  F+E_penalty+E_count = -43400.00432378 eV  (n_scf = 21, accepted)
ramp step   2: up U = 0.2500 eV  F+E_penalty+E_count = -43399.44771274 eV  (n_scf = 11, accepted)
ramp step   3: up U = 0.5000 eV  F+E_penalty+E_count = -43398.89513677 eV  (n_scf = 11, accepted)
ramp step   4: up U = 1.0000 eV  F+E_penalty+E_count = -43397.80164133 eV  (n_scf = 12, accepted)
ramp step   5: up U = 1.5000 eV  F+E_penalty+E_count = -43396.72305132 eV  (n_scf = 12, accepted)
ramp step   6: up U = 2.2500 eV  F+E_penalty+E_count = -43395.13174659 eV  (n_scf = 13, accepted)
ramp step   7: up U = 3.0000 eV  F+E_penalty+E_count = -43393.57085374 eV  (n_scf = 13, accepted)
ramp step   8: up U = 3.6100 eV  F+E_penalty+E_count = -43392.32283261 eV  (n_scf = 13, accepted)

The routes to the ground state at that U, polymorph S2. Each is named for its start, which the run is free to leave. The fillings tried have the nominal charge's count of electrons, or one within an electron of it. Where none of them beat the state that the search began with, an element's lowest filling is that state's
route                          E (eV)        gap (eV)  moments (μB)
lowest of all                  -43392.32283  2.606     Cr +2.39,+2.43,+2.44,+2.42
each element's lowest filling  -43392.32283  2.608     Cr +2.39,+2.43,+2.44,+2.42
Our code's search              -43392.32283  2.606     Cr +2.39,+2.43,+2.44,+2.42
U-ramping                      -43392.32283  2.606     Cr +2.39,+2.43,+2.44,+2.42

Unlike fillings after relaxation of the cell and atoms in r²SCAN+U+D4, polymorph S2. The spin orders are calculated on filling 1
state      atoms  volume (Å³ an atom)  space group  E (eV)        gap (eV)  moments (μB)
filling 1  22     12.718               P1           -43394.54959  2.572     Cr +2.41,+2.45,+2.45,+2.44
filling 2  22     12.647               P1           -43389.6177   2.855     Cr +0.82,+0.81,+0.83,+0.83

The same in HSE06+D4, polymorph S2
state      E (eV)        gap (eV)  moments (μB)
filling 1  -43330.41266  3.455     Cr +2.39,+2.43,+2.43,+2.42
filling 2  -43326.1348   3.311     Cr +0.80,+0.80,+0.82,+0.81

The primitive cell to which the supercells and wavevectors below refer, and its spins, polymorph S2
a =   5.0752  -0.0026  -0.0009  (Å; length 5.075)
b =   0.0200   7.2079   0.0098  (Å; length 7.208)
c =   0.8064   1.8906   7.6511  (Å; length 7.922)
element  fractional position   moment (μB)
Cr       0.6933 0.6813 0.7079  +2.41
Cr       0.2721 0.3162 0.2813  +2.45
Cr       0.2137 0.4701 0.6573  +2.45
Cr       0.7679 0.5199 0.3410  +2.44

Collinear spin orders in r²SCAN+U, polymorph S2: the lowest 14 of 50, each against parallel spins in its own supercell (rows of the matrix on the primitive cell)
supercell    spins         above parallel (meV a primitive cell)  gap (eV)
100/010/003  uuuuuuuudddd  1.188                                  2.59
100/030/001  uuuuuuuudddd  1.634                                  2.60
100/010/002  uuuudddd      1.781                                  2.67
100/011/002  uuuudddd      4.148                                  2.71
110/020/001  udduduud      10.908                                 2.83
101/011/002  udduduud      10.943                                 2.79
101/010/002  udduduud      11.716                                 2.77
101/010/002  uuuddddu      12.241                                 2.73
101/010/002  uuuudddd      13.546                                 2.76
110/020/001  uuuudddd      13.864                                 2.75
101/011/002  uuuudddd      14.183                                 2.78
100/011/002  uduududd      14.374                                 2.74
110/020/001  uuuddddu      14.677                                 2.77
101/011/002  uuuddddu      14.972                                 2.73

The order that is called the lowest from here on, polymorph S2
uuuu in 100/010/001

Heisenberg fit, E = −Σ J s·s′ over pairs of unit spins within 7.0 Å, polymorph S2: 50 orders, rms energy 20.669 meV, rms miss of an order that is left out 1.676 meV
pair   distance (Å)  pairs a cell  J (meV)         error (meV)
Cr–Cr  2.99–3.00     2             2.785           0.121
Cr–Cr  3.05–3.05     1             0.891           0.185
Cr–Cr  3.08–3.08     1             1.085           0.186
Cr–Cr  3.37–3.37     1             3.620           0.188
Cr–Cr  3.41–3.41     1             3.632           0.186
Cr–Cr  3.50–3.50     1             2.121           0.186
Cr–Cr  3.53–3.53     1             -0.072          0.186
Cr–Cr  4.84–4.84     1             0.130           0.180
Cr–Cr  4.92–4.92     1             0.118           0.178
Cr–Cr  4.94–4.94     1             0.215           0.190
Cr–Cr  5.08–5.08     4             0.076           0.045
Cr–Cr  5.36–5.36     1             -0.140          0.178
Cr–Cr  5.40–5.40     1             -0.088          0.176
Cr–Cr  5.56–5.56     1             0.187           0.166
Cr–Cr  5.62–5.62     1             -0.008          0.170
Cr–Cr  5.75–5.75     2             0.136           0.113
Cr–Cr  6.02–6.04     2             0.010           0.117
Cr–Cr  6.10–6.12     4             0.146           0.066
Cr–Cr  6.16–6.16     1             not determined
Cr–Cr  6.18–6.19     3             0.177           0.085
Cr–Cr  6.40–6.41     2             0.036           0.092
Cr–Cr  6.43–6.44     1             not determined

Our DFT code, HSE06, polymorph S2, the lowest order, run in supercell 100/010/003
Crystal: 66 atoms, lattice volume = 839.395 Å³
Magnetization: 36.0000 μB (324.0000 up, 288.0000 down)
Absolute magnetization: 37.8646 μB (∫|ρ↑−ρ↓|, with the PAW one-centre terms)
E sigma→0 (E₀):  -129976.763122 eV

Our DFT code, HSE06, polymorph S2, a rival (uuuuuuuudddd in 100/010/003), run in supercell 100/010/003
Crystal: 66 atoms, lattice volume = 839.395 Å³
Magnetization: 12.0000 μB (312.0000 up, 300.0000 down)
Absolute magnetization: 37.8290 μB (∫|ρ↑−ρ↓|, with the PAW one-centre terms)
E sigma→0 (E₀):  -129976.761548 eV

Classical Monte Carlo on the fitted couplings, without anisotropy, polymorph S2. Those that aren't determined keep the damped fit's own values. The order parameter m is the root of the spins' share in their strongest wavevector, and the other columns are the largest cell's. χ is from the net moment's mean square with nothing subtracted, so in a cell with a net moment it grows with the cell
T (K)  m, 384 spins  m, 1152 spins  m, 3840 spins  C (k_B a spin)  χ (μB/T a spin)  net moment / saturation  wavevector
5.72   0.886         0.882          0.875          1.05            685              0.875                    0 0 0
7.59   0.849         0.836          0.829          1.11            463              0.829                    0 0 0
10     0.789         0.773          0.764          1.14            298              0.764                    0 0 0
12.5   0.720         0.700          0.684          1.19            192              0.684                    0 0 0
16.5   0.545         0.504          0.474          1.46            69.8             0.474                    0 0 0
20.4   0.323         0.223          0.147          1.24            2.74             0.097                    0 0.1 0
27.1   0.234         0.149          0.093          0.74            0.395            0.042                    0 0.1 0
36     0.208         0.131          0.077          0.59            0.144            0.029                    0.083 0 0

Peaks in that Monte Carlo, polymorph S2
spins  peak of m's variance (K)  maximum of smoothed C (K)  its height (k_B a spin)
384    18.34                     17.8                       1.63
1152   18.1                      17.8                       1.54
3840   18.03                     17.8                       1.63
peak of m's variance for 8 sets of couplings drawn from the fit's errors, each cooled through half as many temperatures, 384 spins (K): 7.64, 17.97, 18.04, 17.97, 18.89, 16.74, 18.82, 17.74
their standard deviation (K): 3.73
m at the lowest temperature (0.847 K), from the smallest cell to the largest: 0.984, 0.984, 0.983
the largest cell's strongest wavevector at the 47 temperatures below the peak: 0 0 0 at 47
its highest m there: 0.983

The lowest order after its own relaxation in r²SCAN+U+D4, polymorph S2
state         atoms  volume (Å³ an atom)  space group  E (eV)        gap (eV)  moments (μB)
lowest order  22     12.718               P1           -43394.54959  2.572     Cr +2.41,+2.45,+2.45,+2.44



Our DFT code, the lowest of the runs with spin–orbit coupling, polymorph S2. Fully relativistic potentials give this energy a zero of its own.
r²SCAN+U gives a shell that isn't half full too little orbital moment, in an f shell by several times, so its orbital and total moments here are unreliable
Magnetization: |M| = 11.9963 μB,  M = (-7.4261, -2.3935, -9.1123) μB
E sigma→0 (E₀):  -43374.812727 eV
--- Hubbard shell moments (per corrected site; Tr N in electrons; μ in μ_B) ---
  shell 0 (Cr): Tr N=4.1835  μ_S=(-1.7867, -0.5758, -2.1927)  μ_L=(+0.0186, +0.0055, +0.0224)  μ=(-1.7681, -0.5703, -2.1704)
  shell 1 (Cr): Tr N=4.1652  μ_S=(-1.7948, -0.5785, -2.2027)  μ_L=(+0.0170, +0.0057, +0.0214)  μ=(-1.7778, -0.5728, -2.1812)
  shell 2 (Cr): Tr N=4.1576  μ_S=(-1.7972, -0.5793, -2.2053)  μ_L=(+0.0178, +0.0052, +0.0210)  μ=(-1.7794, -0.5742, -2.1843)
  shell 3 (Cr): Tr N=4.1747  μ_S=(-1.7952, -0.5785, -2.2027)  μ_L=(+0.0166, +0.0057, +0.0212)  μ=(-1.7785, -0.5728, -2.1815)

Our DFT code, high-frequency dielectric tensor by linear response in HSE06, polymorph S2, and the hybrid's share of exact exchange
  3.686    0.055   -0.065
  0.055    3.859   -0.000
 -0.065   -0.000    4.096
3 / trace = 3 / 11.641 = 0.258
Our DFT code warned that the k-mesh looks too coarse for this response.

### Limits

An order is the lowest only among the collinear ones that were tried, and on the one state of the open shells that they started from. Any temperature is for classical spins with fitted couplings. For an open f shell that isn't half filled, those leave out the shell's large anisotropy, and the temperature is no prediction.

## Charges and bonding of Cr2Se2O7 in polymorph S2

It is one ordered structure, in space group P1.

Bader's analysis divides space at the surfaces across which the electron density has no gradient, so that each nucleus has a basin. The basins were found in the density of all electrons, rebuilt from the projector-augmented waves, with the weights of Yu and Trinkle in critic2. The smooth valence density was then added up in them, since a grid can't resolve the cusps at the nuclei.

The cell has 22 atoms, and these vectors in Å, which fix the axes x, y and z and all fractional coordinates: a₁ = (5.0315, -0.0002, -0.0004); a₂ = (0.0232, 7.1756, 0.0011); a₃ = (0.8010, 1.8733, 7.6322). The density is that of r²SCAN+rVV10 in VASP at 600 eV, on a 5×4×3 mesh of k-points, and is tabulated on a grid of 72×108×120 points. A Hubbard U − J of 2.2 eV on the d shell of Cr is added, as calculated in VASP for this composition, chosen within the range tried to match HSE06's moment, and the structure is kept as it was relaxed, without a U and with the relaxation's own spins. The spins are in the lowest collinear order that was found for a cell of 22 atoms, with all parallel.

```
       N       E                     dE             d eps       ncg     rms          rms(c)
DAV:   1     0.401111721741E+04    0.40111E+04   -0.78489E+04 15064   0.208E+03
DAV:   2     0.589128992342E+03   -0.34220E+04   -0.32811E+04 19184   0.113E+03
DAV:   3    -0.165753164697E+03   -0.75488E+03   -0.69748E+03 24848   0.562E+02
DAV:   4    -0.302972621759E+03   -0.13722E+03   -0.12929E+03 26272   0.304E+02
DAV:   5    -0.321716077633E+03   -0.18743E+02   -0.17788E+02 26032   0.943E+01
DAV:   6    -0.324968711404E+03   -0.32526E+01   -0.30424E+01 26288   0.388E+01    0.513E+01
DAV:   7    -0.232347771732E+03    0.92621E+02   -0.96897E+01 24424   0.116E+02    0.252E+01
DAV:   8    -0.231826874884E+03    0.52090E+00   -0.29658E+01 25752   0.462E+01    0.195E+01
DAV:   9    -0.232363631920E+03   -0.53676E+00   -0.55049E+00 26752   0.183E+01    0.136E+01
DAV:  10    -0.232810852982E+03   -0.44722E+00   -0.33186E+00 25320   0.178E+01    0.507E+00
DAV:  11    -0.233011099465E+03   -0.20025E+00   -0.80908E-01 25168   0.713E+00    0.189E+00
DAV:  12    -0.232986596904E+03    0.24503E-01   -0.13104E-01 26392   0.346E+00    0.103E+00
DAV:  13    -0.232990022111E+03   -0.34252E-02   -0.62034E-02 26216   0.255E+00    0.393E-01
DAV:  14    -0.232990355556E+03   -0.33345E-03   -0.82903E-03 25528   0.127E+00    0.220E-01
DAV:  15    -0.232990709779E+03   -0.35422E-03   -0.24382E-03 26560   0.410E-01    0.122E-01
DAV:  16    -0.232990911696E+03   -0.20192E-03   -0.38593E-04 26064   0.264E-01    0.486E-02
DAV:  17    -0.232990998298E+03   -0.86602E-04   -0.17559E-04 22160   0.142E-01    0.350E-02
DAV:  18    -0.232991000608E+03   -0.23105E-05   -0.22105E-05 13432   0.631E-02
   1 F= -.23299100E+03 E0= -.23299100E+03  d E =-.124232E-15  mag=    12.0003
```

This is critic2's table, with the atoms in order of atomic number. Volumes are in bohr³, each of 0.14818 Å³. The last column has the valence electrons in each basin, and the columns cp, ncp and mult, which label the sites, aren't used. Nor are Pop and Lap, the sums of the whole density and its Laplacian, which the cusps spoil.

```
* Integrated atomic properties
# Integrable properties 1 to 4
# Id   cp   ncp   Name  Z   mult     Volume            Pop             Lap          electrons
  1    1    1      O    8   --   7.70033671E+01  9.17030061E+00 -6.10409182E-02  7.16341647E+00
  2    2    2      O    8   --   7.62673170E+01  9.21026795E+00  9.50321399E-02  7.20206391E+00
  3    3    3      O    8   --   1.09205142E+02  9.26350167E+00  1.35188974E-01  7.11108935E+00
  4    4    4      O    8   --   8.17532986E+01  9.23572869E+00  1.22906536E-02  7.13675705E+00
  5    5    5      O    8   --   8.18750236E+01  9.26054157E+00 -1.60509024E-01  7.13877561E+00
  6    6    6      O    8   --   1.04594473E+02  9.13494285E+00  3.89375037E-01  7.09102404E+00
  7    7    7      O    8   --   7.73257467E+01  9.29041324E+00  5.61186688E-01  7.19357251E+00
  8    8    8      O    8   --   9.23717562E+01  9.17666986E+00  4.44779493E-01  7.11453084E+00
  9    9    9      O    8   --   9.00552832E+01  9.12971024E+00 -3.88145534E-01  7.10452850E+00
  10   10   10     O    8   --   8.24048114E+01  9.18554944E+00 -3.26817034E-02  7.15160986E+00
  11   11   11     O    8   --   1.09341515E+02  9.14625308E+00 -1.48304959E-01  7.08975993E+00
  12   12   12     O    8   --   8.04426405E+01  9.15487850E+00 -5.61410390E-02  7.14236281E+00
  13   13   13     O    8   --   7.38941523E+01  9.13806783E+00 -9.07512284E-02  7.13953122E+00
  14   14   14     O    8   --   1.02301816E+02  9.12595082E+00 -5.61240595E-02  7.11737147E+00
  15   15   15     Cr   24  --   5.18451434E+01  2.17554147E+01  8.91224652E-02  1.20809462E+01
  16   16   16     Cr   24  --   5.17302406E+01  2.14686846E+01  1.49329742E-01  1.20566869E+01
  17   17   17     Cr   24  --   5.28922365E+01  2.18792254E+01 -7.74822066E-01  1.20670440E+01
  18   18   18     Cr   24  --   5.15982121E+01  2.34610914E+01 -1.76620316E-01  1.20679101E+01
  19   19   19     Se   34  --   9.51099957E+01  3.24169630E+01 -3.91293473E-01  3.95670823E+00
  20   20   20     Se   34  --   9.75066079E+01  3.05530027E+01  4.55564945E-01  3.95138479E+00
  21   21   21     Se   34  --   1.09439671E+02  3.12757533E+01 -5.78057892E-02  3.95421442E+00
  22   22   22     Se   34  --   1.10529198E+02  3.07928264E+01  6.23699719E-02  3.96870639E+00
------------------------------------------------------------------------------------------------
  Sum                            1.85948765E+03  3.42225738E+02 -3.09874348E-12  1.63999995E+02
```

critic2 took 3.0 s, reading the grids included, with 16 threads (AMD EPYC).

The basins hold 164.000 of the cell's 164 valence electrons, and fill 275.55 of its 275.55 Å³. An atom's charge is the valence count that the calculation gives it, less the electrons N in its basin. Its radius is that of a sphere of the basin's volume.

The moments are sums of VASP's spin density in soft-edged spheres round the atoms, as large as can be without overlapping (radii Cr 0.86 Å). They miss the spin between the spheres, so they can lie below VASP's projected moments.

| Site | Atoms | Fractional position | Valence | N | Charge (e) | Volume (Å³) | Radius (Å) | Moment in a sphere (μB) |
| --- | --- | --- | --- | --- | --- | --- | --- | --- |
| Cr1 | 1 | 0.692 0.680 0.708 | 14 | 12.081 | +1.919 | 7.68 | 1.22 | +2.37 |
| Cr2 | 1 | 0.272 0.316 0.282 | 14 | 12.057 | +1.943 | 7.67 | 1.22 | +2.38 |
| Cr3 | 1 | 0.213 0.470 0.658 | 14 | 12.067 | +1.933 | 7.84 | 1.23 | +2.39 |
| Cr4 | 1 | 0.768 0.520 0.342 | 14 | 12.068 | +1.932 | 7.65 | 1.22 | +2.39 |
| Se1 | 1 | 0.168 0.850 0.373 | 6 | 3.957 | +2.043 | 14.09 | 1.50 | +0.01 |
| Se2 | 1 | 0.617 0.137 0.627 | 6 | 3.951 | +2.049 | 14.45 | 1.51 | +0.01 |
| Se3 | 1 | 0.392 0.735 0.998 | 6 | 3.954 | +2.046 | 16.22 | 1.57 | +0.01 |
| Se4 | 1 | 0.841 0.260 0.024 | 6 | 3.969 | +2.031 | 16.38 | 1.58 | +0.01 |
| O1 | 1 | 0.453 0.573 0.192 | 6 | 7.163 | -1.163 | 11.41 | 1.40 | +0.01 |
| O2 | 1 | 0.556 0.569 0.540 | 6 | 7.202 | -1.202 | 11.30 | 1.39 | +0.03 |
| O3 | 1 | 0.333 0.204 0.732 | 6 | 7.111 | -1.111 | 16.18 | 1.57 | +0.01 |
| O4 | 1 | 0.055 0.734 0.592 | 6 | 7.137 | -1.137 | 12.11 | 1.42 | 0.00 |
| O5 | 1 | 0.362 0.583 0.860 | 6 | 7.139 | -1.139 | 12.13 | 1.43 | 0.00 |
| O6 | 1 | 0.513 0.231 0.089 | 6 | 7.091 | -1.091 | 15.50 | 1.55 | +0.01 |
| O7 | 1 | 0.068 0.415 0.459 | 6 | 7.194 | -1.194 | 11.46 | 1.40 | +0.02 |
| O8 | 1 | 0.069 0.076 0.368 | 6 | 7.114 | -1.114 | 13.69 | 1.48 | +0.01 |
| O9 | 1 | 0.525 0.920 0.599 | 6 | 7.104 | -1.104 | 13.34 | 1.47 | 0.00 |
| O10 | 1 | 0.859 0.423 0.817 | 6 | 7.152 | -1.152 | 12.21 | 1.43 | +0.01 |
| O11 | 1 | 0.710 0.803 0.916 | 6 | 7.090 | -1.090 | 16.20 | 1.57 | +0.01 |
| O12 | 1 | 0.967 0.416 0.141 | 6 | 7.142 | -1.142 | 11.92 | 1.42 | 0.00 |
| O13 | 1 | 0.584 0.264 0.411 | 6 | 7.139 | -1.139 | 10.95 | 1.38 | 0.00 |
| O14 | 1 | 0.921 0.780 0.267 | 6 | 7.117 | -1.117 | 15.16 | 1.54 | +0.01 |

For an error bar the charges were found again in r²SCAN+U with lighter settings: 500 eV, a 2×2×2 mesh, a grid of 60×90×96 points and no rVV10.

```
* Integrated atomic properties
# Integrable properties 1 to 4
# Id   cp   ncp   Name  Z   mult     Volume            Pop             Lap          electrons
  1    1    1      O    8   --   7.69245043E+01  9.10953340E+00  1.51703371E-01  7.16150012E+00
  2    2    2      O    8   --   7.61605668E+01  9.21043656E+00  5.64045187E-02  7.19699241E+00
  3    3    3      O    8   --   1.09145268E+02  9.10967470E+00  2.79055815E-01  7.10989173E+00
  4    4    4      O    8   --   8.17532897E+01  9.20262639E+00 -6.69179645E-04  7.13479412E+00
  5    5    5      O    8   --   8.17108717E+01  9.06409184E+00 -4.00025912E-01  7.13665664E+00
  6    6    6      O    8   --   1.04650641E+02  9.05571200E+00 -6.46422375E-01  7.09026376E+00
  7    7    7      O    8   --   7.72088378E+01  9.22770719E+00 -6.68527284E-02  7.18869260E+00
  8    8    8      O    8   --   9.24822833E+01  9.17085875E+00  1.09235168E-01  7.11319685E+00
  9    9    9      O    8   --   9.01419785E+01  9.02312350E+00  6.96964401E-02  7.10311713E+00
  10   10   10     O    8   --   8.23523866E+01  9.08113594E+00  5.65950290E-02  7.15027310E+00
  11   11   11     O    8   --   1.09251199E+02  9.07099679E+00 -1.48974256E-01  7.08853439E+00
  12   12   12     O    8   --   8.03773062E+01  9.10184730E+00 -8.05705775E-02  7.14072297E+00
  13   13   13     O    8   --   7.38339500E+01  9.13676523E+00 -1.29814903E-01  7.13700141E+00
  14   14   14     O    8   --   1.02280098E+02  9.10018185E+00 -1.88888202E-01  7.11625968E+00
  15   15   15     Cr   24  --   5.19337944E+01  2.12153226E+01  4.00743948E-01  1.20854050E+01
  16   16   16     Cr   24  --   5.18679089E+01  2.09669751E+01  6.18638253E-02  1.20610292E+01
  17   17   17     Cr   24  --   5.30072155E+01  2.17064621E+01 -1.11281231E-01  1.20711009E+01
  18   18   18     Cr   24  --   5.17212475E+01  2.27196677E+01  2.64955330E-01  1.20724328E+01
  19   19   19     Se   34  --   9.51620602E+01  3.05370351E+01 -1.38721234E-02  3.95961551E+00
  20   20   20     Se   34  --   9.75785777E+01  3.14489273E+01 -2.18198479E-02  3.95428950E+00
  21   21   21     Se   34  --   1.09466870E+02  3.04791413E+01  4.55326292E-01  3.95700371E+00
  22   22   22     Se   34  --   1.10476793E+02  3.02920951E+01 -9.63884012E-02  3.97123214E+00
------------------------------------------------------------------------------------------------
  Sum                            1.85948765E+03  3.37030318E+02  5.94066463E-13  1.64000006E+02
```

critic2 took 3.2 s, reading the grids included, with 16 threads (AMD EPYC).

Then they were found with those settings in the hybrid HSE06, with no U.

```
       N       E                     dE             d eps       ncg     rms          rms(c)
DAV:   1    -0.204078600273E+03   -0.20408E+03   -0.26657E+00  5126   0.176E+01    0.131E+00
DAV:   2    -0.204122019227E+03   -0.43419E-01   -0.30197E-01  6320   0.564E+00    0.107E+00
DAV:   3    -0.204117332994E+03    0.46862E-02   -0.33285E-02  6252   0.148E+00    0.789E-01
DAV:   4    -0.204114488648E+03    0.28443E-02   -0.83419E-03  5322   0.837E-01    0.559E-01
DAV:   5    -0.204113118050E+03    0.13706E-02   -0.23450E-03  3480   0.536E-01    0.416E-01
DAV:   6    -0.204112483566E+03    0.63448E-03   -0.18049E-03  3188   0.448E-01    0.306E-01
DAV:   7    -0.204112232873E+03    0.25069E-03   -0.10686E-03  2660   0.431E-01    0.227E-01
DAV:   8    -0.204112137575E+03    0.95298E-04   -0.72328E-04  2406   0.408E-01    0.168E-01
DAV:   9    -0.204112120722E+03    0.16853E-04   -0.66389E-04  2228   0.430E-01    0.126E-01
DAV:  10    -0.204112147252E+03   -0.26530E-04   -0.62741E-04  2136   0.370E-01    0.924E-02
DAV:  11    -0.204112186970E+03   -0.39718E-04   -0.53021E-04  2096   0.398E-01    0.696E-02
DAV:  12    -0.204112228694E+03   -0.41725E-04   -0.45593E-04  2072   0.319E-01    0.510E-02
DAV:  13    -0.204112266661E+03   -0.37967E-04   -0.37171E-04  1978   0.336E-01    0.392E-02
DAV:  14    -0.204112298365E+03   -0.31704E-04   -0.30490E-04  1964   0.267E-01
   1 F= -.20411230E+03 E0= -.20411230E+03  d E =-.140479E-14  mag=    12.0000
```

```
* Integrated atomic properties
# Integrable properties 1 to 4
# Id   cp   ncp   Name  Z   mult     Volume            Pop             Lap          electrons
  1    1    1      O    8   --   7.70244400E+01  9.12105273E+00  1.65463407E-01  7.17274714E+00
  2    2    2      O    8   --   7.59744726E+01  9.20856471E+00  6.96655695E-02  7.19535978E+00
  3    3    3      O    8   --   1.09462011E+02  9.12336988E+00  3.07620864E-01  7.12349289E+00
  4    4    4      O    8   --   8.17674493E+01  9.21201811E+00 -8.73728057E-03  7.14414438E+00
  5    5    5      O    8   --   8.18265884E+01  9.07466746E+00 -3.62213670E-01  7.14703853E+00
  6    6    6      O    8   --   1.05148286E+02  9.07236006E+00 -6.22954447E-01  7.10663718E+00
  7    7    7      O    8   --   7.70175770E+01  9.22536088E+00 -7.09765532E-02  7.18663944E+00
  8    8    8      O    8   --   9.27677634E+01  9.18516929E+00  1.14492218E-01  7.12739946E+00
  9    9    9      O    8   --   9.03677018E+01  9.03683530E+00  1.28658433E-01  7.11668573E+00
  10   10   10     O    8   --   8.24934113E+01  9.09388260E+00  2.17593258E-02  7.16275524E+00
  11   11   11     O    8   --   1.09763874E+02  9.08630549E+00 -1.61032099E-01  7.10369818E+00
  12   12   12     O    8   --   8.05282342E+01  9.11412339E+00 -7.77338072E-02  7.15276061E+00
  13   13   13     O    8   --   7.38430815E+01  9.14538070E+00 -9.73900577E-02  7.14552741E+00
  14   14   14     O    8   --   1.02531347E+02  9.11419903E+00 -1.82365279E-01  7.13013608E+00
  15   15   15     Cr   24  --   5.22213009E+01  2.12201089E+01  3.79162162E-01  1.20900015E+01
  16   16   16     Cr   24  --   5.21540136E+01  2.09717993E+01  5.68484243E-02  1.20656229E+01
  17   17   17     Cr   24  --   5.33141822E+01  2.17121080E+01 -7.19065190E-02  1.20764528E+01
  18   18   18     Cr   24  --   5.20210828E+01  2.27254479E+01  2.32103187E-01  1.20779606E+01
  19   19   19     Se   34  --   9.43909340E+01  3.04951912E+01 -1.90048525E-02  3.91842876E+00
  20   20   20     Se   34  --   9.68081489E+01  3.14067758E+01 -1.08770433E-01  3.91270374E+00
  21   21   21     Se   34  --   1.08583208E+02  3.04379002E+01  3.60052115E-01  3.91613675E+00
  22   22   22     Se   34  --   1.09478542E+02  3.02479607E+01 -5.27407073E-02  3.92767664E+00
------------------------------------------------------------------------------------------------
  Sum                            1.85948765E+03  3.37030582E+02 -6.71016021E-12  1.64000006E+02
```

The error bar is the root of the sum of the squares of the two changes in each element's mean. It covers the settings and the choice between these two functionals, and not the choice of how to divide space.

| Element | First run (e) | Lighter settings (e) | HSE06 (e) | ± |
| --- | --- | --- | --- | --- |
| Cr | +1.932 | +1.928 | +1.922 | 0.007 |
| Se | +2.042 | +2.039 | +2.081 | 0.042 |
| O | -1.135 | -1.133 | -1.144 | 0.011 |

Hirshfeld's rule divides space otherwise. It shares the density at each point among the atoms in proportion to their free, neutral densities, and usually gives smaller charges. Here it was applied to the smooth valence density of the first run.

```
* Integrated atomic properties
# Integrable properties 1 to 4
# Id   cp   ncp   Name  Z   mult     Volume            Pop             Lap          electrons
  1    1    1      O    8   --   5.21955536E+01  8.30006492E+00 -2.24674191E+00  6.28142795E+00
  2    2    2      O    8   --   5.19521852E+01  8.43019840E+00 -1.97912734E+00  6.42544879E+00
  3    3    3      O    8   --   7.28815744E+01  8.47722146E+00 -1.93292347E+00  6.31075238E+00
  4    4    4      O    8   --   5.55509774E+01  8.39065632E+00 -2.17976900E+00  6.28141381E+00
  5    5    5      O    8   --   5.60092939E+01  8.41110489E+00 -2.14711085E+00  6.27744481E+00
  6    6    6      O    8   --   7.00664682E+01  8.34465301E+00 -1.92220122E+00  6.28407630E+00
  7    7    7      O    8   --   5.27348660E+01  8.51622268E+00 -1.97929508E+00  6.42275257E+00
  8    8    8      O    8   --   6.19312162E+01  8.35843574E+00 -2.01097957E+00  6.28115652E+00
  9    9    9      O    8   --   6.11600838E+01  8.32027219E+00 -2.00926525E+00  6.28014789E+00
  10   10   10     O    8   --   5.52818107E+01  8.32989755E+00 -2.22966526E+00  6.28462529E+00
  11   11   11     O    8   --   7.47674198E+01  8.36535663E+00 -1.87477697E+00  6.29359190E+00
  12   12   12     O    8   --   5.48143638E+01  8.30705568E+00 -2.18856236E+00  6.28361586E+00
  13   13   13     O    8   --   5.16296994E+01  8.29021328E+00 -2.16775079E+00  6.28117452E+00
  14   14   14     O    8   --   6.94686213E+01  8.33087662E+00 -1.92832409E+00  6.30834048E+00
  15   15   15     Cr   24  --   1.08472711E+02  2.31371475E+01  3.74969416E+00  1.34457915E+01
  16   16   16     Cr   24  --   1.06070650E+02  2.28625454E+01  3.84377454E+00  1.34361497E+01
  17   17   17     Cr   24  --   1.06156398E+02  2.32528304E+01  3.76476364E+00  1.34276145E+01
  18   18   18     Cr   24  --   1.02341886E+02  2.48520421E+01  3.77468182E+00  1.34454517E+01
  19   19   19     Se   34  --   1.39881146E+02  3.39144026E+01  3.46755952E+00  5.50671394E+00
  20   20   20     Se   34  --   1.42676103E+02  3.20466273E+01  3.47704736E+00  5.49753332E+00
  21   21   21     Se   34  --   1.55308471E+02  3.27457313E+01  3.34730101E+00  5.47672106E+00
  22   22   22     Se   34  --   1.58136150E+02  3.22421818E+01  3.37167110E+00  5.46804978E+00
------------------------------------------------------------------------------------------------
  Sum                            1.85948765E+03  3.42225738E+02  1.12802656E-10  1.63999995E+02
```

critic2 took 6.5 s, reading the grids included, with 16 threads (AMD EPYC).

| Element | Valence | Mean N | Hirshfeld charge (e) | Bader charge (e) |
| --- | --- | --- | --- | --- |
| Cr | 14 | 13.439 | +0.561 | +1.932 |
| Se | 6 | 5.487 | +0.513 | +2.042 |
| O | 6 | 6.307 | -0.307 | -1.135 |

The nominal charges are oxidation states that were assumed with the composition, and not calculated, so they need not be this structure's. Against them the mean Bader charges are Cr +1.93 for +3 (64%), Se +2.04 for +4 (51%) and O -1.14 for -2 (57%).

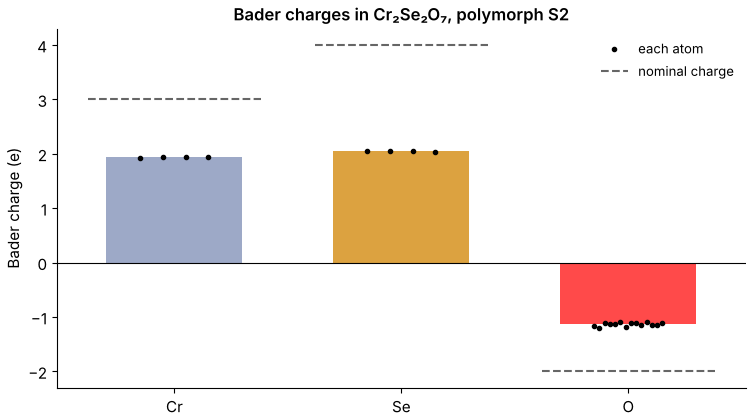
The Bader charge of each atom (dots) and each element's mean (bars), with the assumed nominal charges (dashed).

Neighbours are pairs with no third atom in the sphere that they span, and within 1.2 times either atom's nearest distance, with each distance scaled by the two covalent radii. A contact with under a fifth of the density of the densest one between the same elements is left out, as is one whose line dips twice. Along each pair's straight line the density of all electrons was interpolated, and its least value found. That lies close to the bond critical point of an unbent bond. It is low where closed shells touch, and higher where electrons are shared. Its place divides the distance into two radii.

| Pair | Distance (Å) | In the cell | Least density (e/Å³) | First radius (Å) | Second radius (Å) |
| --- | --- | --- | --- | --- | --- |
| Se4–O6 | 1.673 | 1 | 1.509 | 0.80 | 0.87 |
| Se1–O8 | 1.688 | 1 | 1.474 | 0.81 | 0.88 |
| Se3–O11 | 1.692 | 1 | 1.484 | 0.81 | 0.88 |
| Se2–O9 | 1.696 | 1 | 1.457 | 0.81 | 0.88 |
| Se1–O14 | 1.707 | 1 | 1.423 | 0.82 | 0.89 |
| Se2–O3 | 1.708 | 1 | 1.418 | 0.82 | 0.89 |
| Se3–O5 | 1.735 | 1 | 1.322 | 0.83 | 0.90 |
| Se3–O1 | 1.743 | 1 | 1.304 | 0.84 | 0.91 |
| Se2–O13 | 1.760 | 1 | 1.262 | 0.84 | 0.92 |
| Se4–O10 | 1.760 | 1 | 1.260 | 0.84 | 0.92 |
| Se4–O12 | 1.767 | 1 | 1.250 | 0.85 | 0.92 |
| Se1–O4 | 1.770 | 1 | 1.243 | 0.85 | 0.92 |
| Cr1–O2 | 1.886 | 1 | 0.783 | 0.92 | 0.96 |
| Cr4–O2 | 1.909 | 1 | 0.719 | 0.94 | 0.97 |
| Cr3–O7 | 1.915 | 1 | 0.714 | 0.94 | 0.98 |
| Cr4–O7 | 1.915 | 1 | 0.718 | 0.94 | 0.98 |
| Cr2–O7 | 1.922 | 1 | 0.714 | 0.94 | 0.98 |
| Cr3–O2 | 1.925 | 1 | 0.699 | 0.94 | 0.98 |
| Cr2–O13 | 1.944 | 1 | 0.628 | 0.95 | 0.99 |
| Cr2–O8 | 1.946 | 1 | 0.620 | 0.95 | 0.99 |
| Cr1–O4 | 1.952 | 1 | 0.613 | 0.96 | 1.00 |
| Cr1–O9 | 1.959 | 1 | 0.608 | 0.94 | 1.02 |
| Cr4–O14 | 1.959 | 1 | 0.608 | 0.94 | 1.02 |
| Cr1–O5 | 1.972 | 1 | 0.612 | 0.95 | 1.03 |
| Cr3–O3 | 1.972 | 1 | 0.592 | 0.95 | 1.03 |
| Cr4–O13 | 1.989 | 1 | 0.568 | 0.95 | 1.03 |
| Cr2–O1 | 1.994 | 1 | 0.543 | 0.96 | 1.04 |
| Cr2–O12 | 2.015 | 1 | 0.529 | 0.97 | 1.05 |
| Cr3–O4 | 2.022 | 1 | 0.524 | 0.97 | 1.05 |
| Cr4–O1 | 2.052 | 1 | 0.454 | 0.98 | 1.07 |
| Cr1–O11 | 2.053 | 1 | 0.506 | 0.99 | 1.07 |
| Cr3–O10 | 2.053 | 1 | 0.474 | 0.99 | 1.07 |
| Cr1–O10 | 2.059 | 1 | 0.449 | 0.99 | 1.07 |
| Cr2–O6 | 2.060 | 1 | 0.450 | 0.99 | 1.07 |
| Cr4–O12 | 2.079 | 1 | 0.434 | 1.00 | 1.08 |
| Cr3–O5 | 2.151 | 1 | 0.331 | 1.03 | 1.12 |

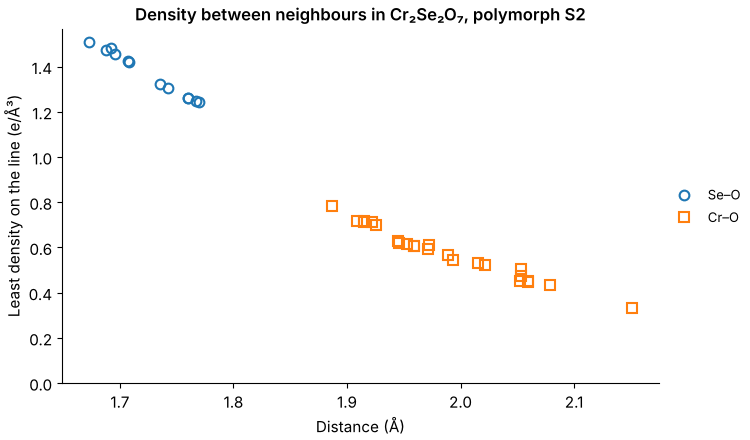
The least electron density on the straight line between each pair of neighbours, against their distance.

This is the density in e/Å³ along the densest contact of each pair of elements, against the share of the way from the first atom to the second.

| Share | Se–O, 1.67 Å | Cr–O, 1.89 Å |
| --- | --- | --- |
| 0.15 | 79.2 | 17.1 |
| 0.20 | 35 | 11.9 |
| 0.25 | 13.5 | 7.28 |
| 0.30 | 5.47 | 3.92 |
| 0.35 | 2.71 | 2.07 |
| 0.40 | 1.8 | 1.2 |
| 0.45 | 1.54 | 0.85 |
| 0.50 | 1.52 | 0.787 |
| 0.55 | 1.67 | 0.906 |
| 0.60 | 1.95 | 1.2 |
| 0.65 | 2.4 | 1.68 |
| 0.70 | 3.08 | 2.43 |
| 0.75 | 3.99 | 3.53 |
| 0.80 | 5.09 | 5.02 |
| 0.85 | 6.91 | 6.9 |

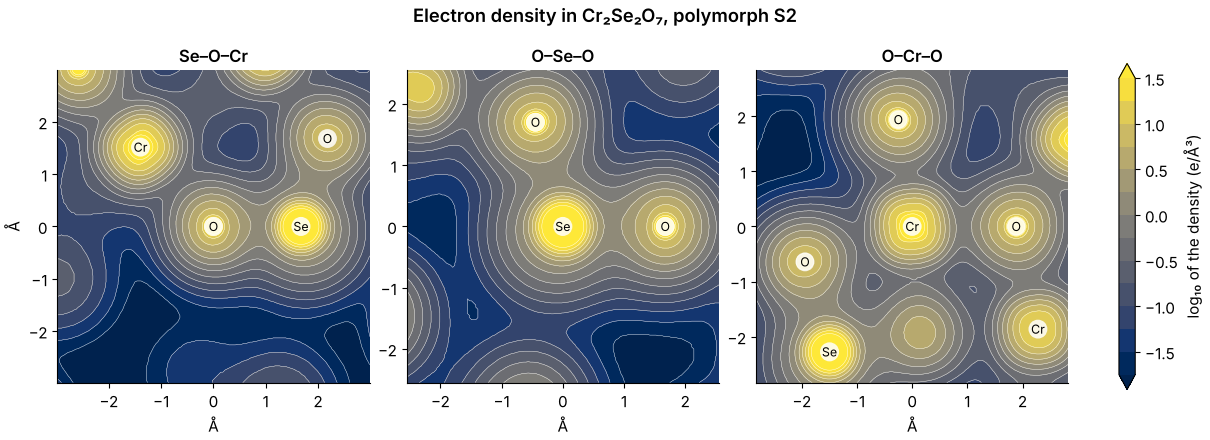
The density of all electrons in planes through Se–O–Cr, O–Se–O and O–Cr–O, with contours a quarter of a decade apart. Atoms within 0.35 Å of a plane are labelled.

The electron localisation function, ELF, is near 1 where electrons pair, 0.5 in a uniform gas, and near 0 between closed shells. It was found from the smooth valence orbitals, as the mean of the two spins', on a grid of 30×48×48 points, so it is only qualitative near a nucleus, and means nothing inside the cores. These are its values along the same lines.

| Share | Se–O | Cr–O |
| --- | --- | --- |
| 0.25 | 0.62 | 0.66 |
| 0.30 | 0.66 | 0.57 |
| 0.35 | 0.70 | 0.39 |
| 0.40 | 0.73 | 0.20 |
| 0.45 | 0.74 | 0.13 |
| 0.50 | 0.75 | 0.23 |
| 0.55 | 0.76 | 0.48 |
| 0.60 | 0.77 | 0.73 |
| 0.65 | 0.77 | 0.84 |
| 0.70 | 0.73 | 0.85 |
| 0.75 | 0.65 | 0.81 |

| Pair | Mean ELF where the density is least |
| --- | --- |
| Se–O | 0.75 |
| Cr–O | 0.14 |

Its maxima above 0.6 that lie over 0.45 Å from every nucleus mark bonding pairs, lone pairs, or the closed outer shell of an anion or a cation. One this close to a heavy atom can lie inside its core. In a void with almost no density the function is unreliable. Those over 0.5 Å beyond the nearest atom's covalent radius aren't listed. This is the highest beside each site.

| Nearest site | ELF | Fractional position | Distance (Å) | Next nearest | Its distance (Å) |
| --- | --- | --- | --- | --- | --- |
| Se4 | 0.99 | 0.933 0.167 0.021 | 0.82 | O10 | 2.20 |
| Se2 | 0.99 | 0.767 0.146 0.667 | 0.85 | O9 | 2.23 |
| Se3 | 0.98 | 0.267 0.812 0.000 | 0.84 | O5 | 2.22 |
| Se1 | 0.98 | 0.333 0.833 0.333 | 0.88 | O8 | 2.24 |
| O13 | 0.89 | 0.633 0.208 0.375 | 0.58 | Se2 | 1.93 |
| O4 | 0.89 | 0.100 0.792 0.625 | 0.60 | Se1 | 1.93 |
| O12 | 0.89 | 0.000 0.479 0.083 | 0.57 | Se4 | 1.94 |
| O14 | 0.89 | 0.833 0.833 0.271 | 0.58 | Se1 | 1.96 |
| O11 | 0.89 | 0.733 0.875 0.938 | 0.60 | Se3 | 1.95 |
| O3 | 0.89 | 0.233 0.167 0.708 | 0.63 | Se2 | 2.00 |
| O8 | 0.88 | 0.967 0.083 0.417 | 0.62 | Se1 | 2.03 |
| O9 | 0.88 | 0.433 0.917 0.562 | 0.57 | Se2 | 2.02 |
| O6 | 0.88 | 0.500 0.146 0.104 | 0.59 | Se4 | 1.89 |
| O1 | 0.88 | 0.400 0.604 0.250 | 0.59 | Se3 | 1.99 |
| O10 | 0.88 | 0.800 0.375 0.771 | 0.65 | Se4 | 2.00 |
| O5 | 0.88 | 0.367 0.500 0.896 | 0.60 | Se3 | 2.04 |
| O7 | 0.87 | 0.033 0.333 0.500 | 0.61 | Cr2 | 2.03 |
| O2 | 0.86 | 0.533 0.646 0.500 | 0.58 | Cr1 | 1.96 |
| Cr1 | 0.79 | 0.700 0.708 0.646 | 0.48 | O2 | 1.66 |
| Cr3 | 0.79 | 0.267 0.438 0.625 | 0.46 | O2 | 1.72 |
| Cr4 | 0.79 | 0.800 0.562 0.375 | 0.49 | O14 | 1.68 |
| Cr2 | 0.78 | 0.233 0.375 0.271 | 0.46 | O7 | 1.72 |

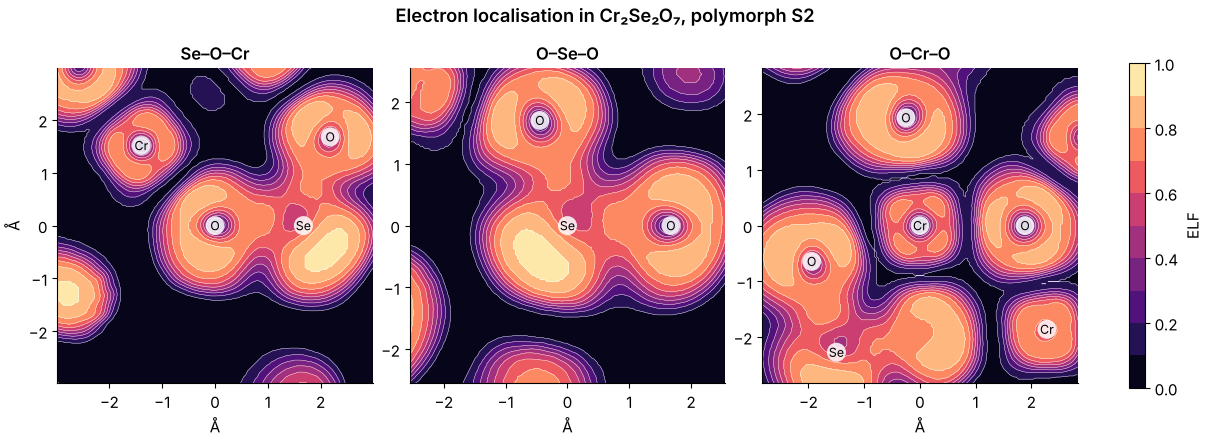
The electron localisation function of the valence electrons in planes through Se–O–Cr, O–Se–O and O–Cr–O. Atoms within 0.35 Å of a plane are labelled, and values inside their cores mean nothing. Any specks or ragged edges where the density is low are numerical noise.

VASP averages an electron's electrostatic energy in the smooth density over a small sphere round each nucleus. Between atoms of one element, a lower energy tends to bind the core electrons more tightly. It isn't a core level, which also feels exchange and correlation, and the true shape of the atom's own shells inside its sphere. So calculated core levels can split by more or less. These are VASP's values in eV, with the atoms in order of atomic number.

```
 average (electrostatic) potential at core
       1-120.5552       2-119.0316       3-119.6644       4-120.3450       5-120.3739
       6-120.1135       7-119.0388       8-119.9521       9-119.8127      10-120.4267
      11-119.9757      12-120.4494      13-120.3084      14-119.6518      15 -99.1528
      16 -99.3401      17 -99.2238      18 -99.0259      19 -60.9150      20 -60.8912
      21 -61.4492      22 -61.3212
```

| Site | Energy at the core (eV) | Below the element's mean (eV) | Madelung potential of the Bader charges (V) | Of the nominal charges (V) |
| --- | --- | --- | --- | --- |
| Cr1 | -99.153 | -0.03 | -22.25 | -36.97 |
| Cr2 | -99.340 | +0.15 | -22.76 | -37.54 |
| Cr3 | -99.224 | +0.04 | -22.20 | -36.94 |
| Cr4 | -99.026 | -0.16 | -22.56 | -37.48 |
| Se1 | -60.915 | -0.23 | -22.18 | -41.98 |
| Se2 | -60.891 | -0.25 | -22.52 | -42.70 |
| Se3 | -61.449 | +0.31 | -21.62 | -40.60 |
| Se4 | -61.321 | +0.18 | -22.22 | -41.93 |
| O1 | -120.555 | +0.58 | +15.30 | +26.14 |
| O2 | -119.032 | -0.95 | +15.35 | +23.22 |
| O3 | -119.664 | -0.31 | +13.74 | +25.05 |
| O4 | -120.345 | +0.37 | +14.46 | +24.55 |
| O5 | -120.374 | +0.40 | +13.93 | +24.08 |
| O6 | -120.114 | +0.13 | +13.15 | +24.74 |
| O7 | -119.039 | -0.94 | +15.14 | +22.93 |
| O8 | -119.952 | -0.03 | +13.56 | +24.79 |
| O9 | -119.813 | -0.17 | +13.28 | +24.41 |
| O10 | -120.427 | +0.45 | +14.59 | +25.12 |
| O11 | -119.976 | 0.00 | +13.59 | +25.67 |
| O12 | -120.449 | +0.47 | +13.98 | +24.15 |
| O13 | -120.308 | +0.33 | +14.45 | +24.40 |
| O14 | -119.652 | -0.33 | +14.05 | +25.68 |

The Madelung potentials are Ewald sums over point charges at the other nuclei. A higher one binds electrons more tightly, but it leaves out the atom's own charge and the shapes of its neighbours, so it need not follow small shifts. Their energy, E = ½ Σ qV, is -13.18 eV per atom with the Bader charges and -41.03 with the nominal ones.

## Thermal expansion and heat capacity of polymorph S2

The phonons here are calculated in the learned interatomic potential that was used for the structure search.

A harmonic crystal doesn't expand. A real one does because its frequencies change with strain, so that straining it can lower the phonons' free energy at the cost of some elastic energy. Two routes are taken. The first expands to first order about the static structure, which gives every direction. The second finds the least of the free energy over several volumes, which also gives the bulk modulus against temperature, but it keeps the static shape of the cell at each volume. Neither includes the change of frequency that the phonons' own amplitudes bring.

### Polymorph S2

The structure (P1, 22 atoms) was taken from DFT and relaxed again in the learned potential, since phonons need a structure at rest in the forces that are used. Its volume went from 12.525 to 12.454 Å³ per atom, a change of −0.6%, and the furthest that an atom moved within the cell was 0.024 Å. The conventional cell is then a = 5.028, b = 7.154 and c = 7.883 Å, with α = 76.3°, β = 84.2° and γ = 89.8°.

The force constants come from moving each of the 22 atoms of the primitive cell by ±0.02 Å along three axes, in a supercell of 2860 atoms. On a mesh of 12×8×8 wave vectors, which avoids Γ, the frequencies reach 26.57 THz and average 12.25 THz. The lowest is 0.37 THz, so none is imaginary.

The mesh's modes are spread as follows, per atom of the crystal. Each mode is divided among the elements by their shares of its kinetic energy.

| Frequency (THz) | All | O | Cr | Se |
| --- | --- | --- | --- | --- |
| 0.00 to 0.89 | 0.0031 | 0.0009 | 0.0009 | 0.0013 |
| 0.89 to 1.77 | 0.0251 | 0.0075 | 0.0066 | 0.0110 |
| 1.77 to 2.66 | 0.0832 | 0.0244 | 0.0139 | 0.0449 |
| 2.66 to 3.54 | 0.1241 | 0.0387 | 0.0167 | 0.0686 |
| 3.54 to 4.43 | 0.1723 | 0.0590 | 0.0214 | 0.0920 |
| 4.43 to 5.32 | 0.1486 | 0.0556 | 0.0247 | 0.0683 |
| 5.32 to 6.20 | 0.1567 | 0.0745 | 0.0335 | 0.0486 |
| 6.20 to 7.09 | 0.1335 | 0.0640 | 0.0452 | 0.0242 |
| 7.09 to 7.97 | 0.1693 | 0.0892 | 0.0558 | 0.0243 |
| 7.97 to 8.86 | 0.1758 | 0.1094 | 0.0465 | 0.0199 |
| 8.86 to 9.74 | 0.1101 | 0.0627 | 0.0371 | 0.0102 |
| 9.74 to 10.63 | 0.0977 | 0.0497 | 0.0387 | 0.0092 |
| 10.63 to 11.52 | 0.1109 | 0.0624 | 0.0393 | 0.0092 |
| 11.52 to 12.40 | 0.1508 | 0.0970 | 0.0444 | 0.0094 |
| 12.40 to 13.29 | 0.1367 | 0.0988 | 0.0284 | 0.0096 |
| 13.29 to 14.17 | 0.1075 | 0.0747 | 0.0258 | 0.0070 |
| 14.17 to 15.06 | 0.0492 | 0.0410 | 0.0065 | 0.0017 |
| 15.06 to 15.95 | 0.1390 | 0.1184 | 0.0157 | 0.0049 |
| 15.95 to 16.83 | 0.1005 | 0.0833 | 0.0115 | 0.0058 |
| 16.83 to 17.72 | 0.0951 | 0.0792 | 0.0104 | 0.0054 |
| 17.72 to 18.60 | 0.0758 | 0.0652 | 0.0065 | 0.0041 |
| 18.60 to 19.49 | 0.0460 | 0.0393 | 0.0029 | 0.0038 |
| 19.49 to 20.38 | 0.0728 | 0.0641 | 0.0038 | 0.0049 |
| 20.38 to 21.26 | 0.0971 | 0.0843 | 0.0027 | 0.0100 |
| 21.26 to 22.15 | 0.0823 | 0.0706 | 0.0018 | 0.0099 |
| 22.15 to 23.03 | 0.0620 | 0.0528 | 0.0014 | 0.0078 |
| 23.03 to 23.92 | 0.0701 | 0.0602 | 0.0013 | 0.0086 |
| 23.92 to 24.80 | 0.0231 | 0.0200 | 0.0006 | 0.0026 |
| 24.80 to 25.69 | 0.1168 | 0.1043 | 0.0008 | 0.0117 |
| 25.69 to 26.58 | 0.0650 | 0.0578 | 0.0007 | 0.0065 |

#### Heat capacity and entropy

With x = hν/kT, a mode adds k·x²eˣ/(eˣ − 1)² to the heat capacity, k[x/(eˣ − 1) − ln(1 − e⁻ˣ)] to the entropy, and hν/2 + kT ln(1 − e⁻ˣ) to the free energy. These are averaged over the mesh, and given per atom. The mean square frequency is 197.21 THz², which corresponds to a Debye temperature of (h/k)·√(5⟨ν²⟩/3) = 870 K.

| T (K) | Free energy (meV) | Energy (meV) | Entropy (k) | Cv (k) | Cv (J/(g K)) |
| --- | --- | --- | --- | --- | --- |
| 0 | 76.01 | 76.01 | 0.0000 | 0.0000 | 0.0000 |
| 30 | 75.99 | 76.08 | 0.0319 | 0.0907 | 0.0222 |
| 40 | 75.95 | 76.19 | 0.0692 | 0.1755 | 0.0429 |
| 50 | 75.87 | 76.38 | 0.1187 | 0.2733 | 0.0669 |
| 75 | 75.45 | 77.25 | 0.2791 | 0.5374 | 0.1314 |
| 100 | 74.65 | 78.69 | 0.4697 | 0.7983 | 0.1953 |
| 125 | 73.42 | 80.68 | 0.6744 | 1.0421 | 0.2549 |
| 150 | 71.74 | 83.17 | 0.8844 | 1.2643 | 0.3092 |
| 200 | 67.02 | 89.46 | 1.3019 | 1.6411 | 0.4014 |
| 250 | 60.55 | 97.19 | 1.7008 | 1.9324 | 0.4726 |
| 300 | 52.40 | 106.01 | 2.0736 | 2.1527 | 0.5265 |
| 350 | 42.72 | 115.66 | 2.4185 | 2.3184 | 0.5671 |
| 400 | 31.60 | 125.93 | 2.7366 | 2.4438 | 0.5977 |
| 450 | 19.17 | 136.68 | 3.0302 | 2.5397 | 0.6212 |
| 500 | 5.52 | 147.79 | 3.3018 | 2.6140 | 0.6394 |
| 600 | −25.08 | 170.80 | 3.7884 | 2.7191 | 0.6651 |
| 700 | −59.59 | 194.54 | 4.2131 | 2.7874 | 0.6818 |
| 800 | −97.55 | 218.78 | 4.5885 | 2.8340 | 0.6932 |
| 900 | −138.56 | 243.35 | 4.9243 | 2.8671 | 0.7013 |
| 1000 | −182.32 | 268.16 | 5.2277 | 2.8913 | 0.7072 |

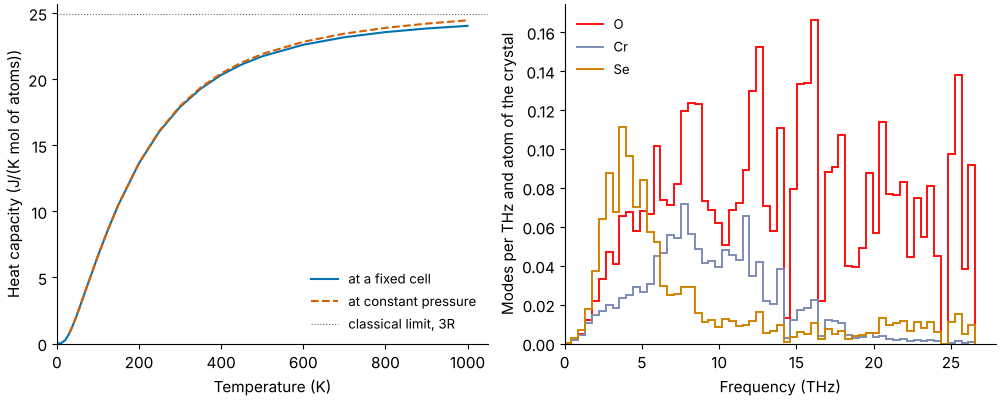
The lattice's heat capacity in S2 (left), and the density of the phonons from which it comes, divided among the elements by their shares of each mode's kinetic energy (right).

#### Stiffness

The cell was strained by ±0.6% in each of the six Voigt directions, with shears as engineering strains, and its atoms were relaxed each time. x, y and z are the Cartesian axes in which the conventional cell's unit vectors are a = (1.000, 0.000, 0.000), b = (0.003, 1.000, 0.000), c = (0.102, 0.237, 0.966). Stresses are in GPa, and positive in tension.

| Strain | xx | yy | zz | yz | xz | xy | Energy (meV/atom) | Largest shift (Å) |
| --- | --- | --- | --- | --- | --- | --- | --- | --- |
| +xx | 0.790 | 0.256 | 0.284 | 0.062 | −0.031 | 0.008 | 0.185 | 0.013 |
| −xx | −0.807 | −0.263 | −0.296 | −0.063 | 0.032 | −0.008 | 0.188 | 0.013 |
| +yy | 0.254 | 0.849 | 0.246 | −0.040 | −0.023 | 0.010 | 0.199 | 0.017 |
| −yy | −0.264 | −0.860 | −0.257 | 0.041 | 0.022 | −0.009 | 0.201 | 0.017 |
| +zz | 0.282 | 0.247 | 0.949 | 0.056 | −0.046 | 0.009 | 0.223 | 0.011 |
| −zz | −0.297 | −0.255 | −0.972 | −0.062 | 0.045 | −0.009 | 0.226 | 0.011 |
| +yz | 0.062 | −0.041 | 0.058 | 0.195 | 0.037 | −0.008 | 0.046 | 0.012 |
| −yz | −0.064 | 0.040 | −0.060 | −0.193 | −0.039 | 0.009 | 0.046 | 0.012 |
| +xz | −0.034 | −0.023 | −0.048 | 0.037 | 0.350 | 0.034 | 0.082 | 0.009 |
| −xz | 0.030 | 0.022 | 0.043 | −0.038 | −0.349 | −0.034 | 0.082 | 0.009 |
| +xy | 0.007 | 0.009 | 0.008 | −0.009 | 0.034 | 0.227 | 0.054 | 0.010 |
| −xy | −0.009 | −0.010 | −0.009 | 0.008 | −0.035 | −0.226 | 0.053 | 0.010 |

Each column of the stiffness is the difference between two such stresses over 0.012. So C₁₁ = (0.790 − (−0.807))/0.012 = 133.1 GPa. Making the matrix symmetric and giving it the relaxed structure's symmetry changes no entry by more than 0.1 GPa.

| C (GPa) | xx | yy | zz | yz | xz | xy |
| --- | --- | --- | --- | --- | --- | --- |
| xx | 133.1 | 43.2 | 48.3 | 10.4 | −5.3 | 1.3 |
| yy | 43.2 | 142.4 | 41.9 | −6.8 | −3.7 | 1.6 |
| zz | 48.3 | 41.9 | 160.1 | 9.9 | −7.6 | 1.5 |
| yz | 10.4 | −6.8 | 9.9 | 32.4 | 6.3 | −1.4 |
| xz | −5.3 | −3.7 | −7.6 | 6.3 | 58.2 | 5.7 |
| xy | 1.3 | 1.6 | 1.5 | −1.4 | 5.7 | 37.8 |

Its least eigenvalue is 27.1 GPa, so it resists every strain. Its inverse is the compliance S, and one over the sum of S's upper left nine entries is the static bulk modulus under even pressure, 76.2 GPa.

#### Grüneisen parameters

The force constants were calculated again in each of the twelve strained cells. A mode with eigenvector e and angular frequency ω then has γᵢ = −⟨e|∂D/∂εᵢ|e⟩/(2ω²) = −∂ln ω/∂εᵢ, where D is the dynamical matrix, and its volume parameter is the mean of γ along x, y and z. The optical modes at Γ are these. Modes within 0.005 THz share their mean. No separate long-range electric term is added to the phonons, so the splitting of longitudinal from transverse optical modes is missing at Γ and rough near it.

| Mode | THz | Mostly | γ xx | γ yy | γ zz | γ volume |
| --- | --- | --- | --- | --- | --- | --- |
| 4 | 2.89 | Se 67% | 0.36 | 1.22 | 1.02 | 0.87 |
| 5 | 3.17 | Se 60% | 0.83 | 0.47 | 0.42 | 0.57 |
| 6 | 3.77 | O 45% | 0.56 | 0.22 | 0.97 | 0.58 |
| 7 | 3.86 | Se 65% | 1.09 | 0.59 | 0.58 | 0.75 |
| 8 | 4.06 | Se 49% | 0.80 | 0.70 | 0.65 | 0.71 |
| 9 | 4.26 | Se 51% | 0.44 | 0.01 | 0.62 | 0.36 |
| 10 | 4.70 | O 45% | 0.47 | −0.11 | 0.58 | 0.31 |
| 11 | 4.87 | Se 62% | 0.34 | 0.61 | 0.64 | 0.53 |
| 12 | 5.28 | Se 51% | 0.71 | 0.39 | 0.93 | 0.67 |
| 13 | 5.38 | O 47% | 0.77 | 0.29 | 0.31 | 0.46 |
| 14 | 5.66 | Se 50% | 0.63 | 0.45 | 0.83 | 0.64 |
| 15 | 6.04 | O 47% | 0.95 | 0.29 | 0.81 | 0.68 |
| 16 | 6.16 | O 47% | 0.94 | 0.49 | 0.84 | 0.76 |
| 17 | 6.39 | O 45% | 0.81 | 0.42 | 0.90 | 0.71 |
| 18 | 6.98 | O 46% | 0.43 | 0.78 | 0.93 | 0.71 |
| 19 | 7.05 | Cr 56% | 0.89 | 0.11 | 0.64 | 0.55 |
| 20 | 7.46 | O 55% | 0.47 | 0.62 | 0.22 | 0.44 |
| 21 | 7.82 | O 45% | 0.43 | 0.79 | 0.36 | 0.53 |
| 22 | 8.07 | O 70% | 0.32 | 0.75 | 0.53 | 0.54 |
| 23 | 8.13 | O 62% | 0.65 | 0.61 | 1.57 | 0.94 |
| 24 | 8.34 | O 59% | 0.46 | 0.23 | 0.55 | 0.41 |
| 25 | 8.66 | O 62% | 0.54 | 0.60 | 0.69 | 0.61 |
| 26 | 8.89 | O 63% | 0.54 | 0.77 | 0.41 | 0.57 |
| 27 | 8.97 | O 68% | 0.78 | 0.66 | 0.54 | 0.66 |
| 28 | 9.41 | Cr 59% | 0.41 | 0.58 | 0.68 | 0.56 |
| 29 | 9.56 | O 51% | 0.32 | 0.67 | 0.16 | 0.38 |
| 30 | 9.85 | O 64% | 0.64 | 0.47 | 0.29 | 0.47 |
| 31 | 10.33 | Cr 48% | 0.73 | 0.41 | 0.99 | 0.71 |
| 32 | 10.78 | O 61% | 0.64 | 0.51 | 0.59 | 0.58 |
| 33 | 11.17 | O 56% | 1.02 | 0.39 | 0.99 | 0.80 |
| 34 | 11.34 | O 46% | 0.54 | 0.41 | 0.77 | 0.57 |
| 35 | 12.01 | O 84% | 0.38 | 0.56 | 0.76 | 0.57 |
| 36 | 12.04 | Cr 53% | 1.13 | 0.31 | 1.56 | 1.00 |
| 37 | 12.48 | O 83% | 0.30 | 0.49 | 0.80 | 0.53 |
| 38 | 12.62 | O 71% | 0.41 | 0.62 | 0.92 | 0.65 |
| 39 | 12.90 | O 82% | 0.81 | 1.03 | 0.73 | 0.86 |
| 40 | 13.16 | O 64% | 0.63 | 1.10 | 0.59 | 0.78 |
| 41 | 13.73 | O 61% | 0.83 | 1.58 | 0.61 | 1.01 |
| 42 | 14.02 | O 74% | 0.83 | 1.44 | 0.36 | 0.87 |
| 43 | 14.66 | O 89% | 0.99 | 0.43 | 0.74 | 0.72 |
| 44 | 15.22 | O 84% | 0.55 | 1.18 | 0.26 | 0.67 |
| 45 | 15.53 | O 81% | 0.70 | 0.99 | 0.36 | 0.68 |
| 46 | 15.70 | O 88% | 0.60 | 0.90 | 0.83 | 0.78 |
| 47 | 16.00 | O 80% | 0.59 | 0.46 | 0.68 | 0.58 |
| 48 | 16.14 | O 82% | 0.89 | 0.38 | 0.73 | 0.67 |
| 49 | 16.69 | O 77% | 0.83 | 1.18 | 0.78 | 0.93 |
| 50 | 17.25 | O 85% | 0.84 | 0.85 | 0.72 | 0.80 |
| 51 | 17.59 | O 88% | 0.99 | 0.76 | 0.90 | 0.89 |
| 52 | 18.07 | O 89% | 0.92 | 0.71 | 0.91 | 0.85 |
| 53 | 18.45 | O 87% | 0.92 | 0.47 | 1.00 | 0.80 |
| 54 | 19.68 | O 91% | 0.99 | 0.37 | 1.21 | 0.86 |
| 55 | 20.20 | O 87% | 0.89 | 0.59 | 1.22 | 0.90 |
| 56 | 20.40 | O 88% | 0.59 | 0.41 | 1.06 | 0.68 |
| 57 | 20.85 | O 88% | 0.57 | 0.66 | 0.88 | 0.70 |
| 58 | 21.22 | O 85% | 0.37 | 0.31 | 0.80 | 0.49 |
| 59 | 22.14 | O 83% | 0.24 | 0.25 | 0.60 | 0.36 |
| 60 | 22.87 | O 84% | 0.21 | 0.33 | 0.25 | 0.26 |
| 61 | 23.25 | O 85% | 0.22 | 0.53 | 0.31 | 0.35 |
| 62 | 23.91 | O 88% | 0.50 | 0.44 | 0.92 | 0.62 |
| 63 | 24.83 | O 90% | 0.14 | 0.13 | 0.41 | 0.22 |
| 64 | 25.23 | O 88% | 0.22 | 0.17 | 0.31 | 0.23 |
| 65 | 25.45 | O 91% | 0.29 | 0.65 | 0.19 | 0.38 |
| 66 | 26.25 | O 91% | 0.23 | 1.03 | 0.20 | 0.49 |

Over the whole mesh, with the branches numbered by frequency at each wave vector:

| Branch | Range (THz) | Mean γ | Its standard deviation | Heat capacity at 300 K (k) | Mostly |
| --- | --- | --- | --- | --- | --- |
| 1 | 0.37 to 2.36 | 0.47 | 0.32 | 0.992 | Se 52% |
| 2 | 0.46 to 2.75 | 0.64 | 0.23 | 0.990 | Se 50% |
| 3 | 0.73 to 3.00 | 0.81 | 0.26 | 0.986 | Se 55% |
| 4 | 2.59 to 3.32 | 0.80 | 0.19 | 0.982 | Se 58% |
| 5 | 2.93 to 3.60 | 0.73 | 0.14 | 0.977 | Se 53% |
| 6 | 3.31 to 3.83 | 0.71 | 0.14 | 0.973 | Se 54% |
| 7 | 3.59 to 4.09 | 0.70 | 0.13 | 0.969 | Se 56% |
| 8 | 3.81 to 4.34 | 0.63 | 0.12 | 0.965 | Se 53% |
| 9 | 4.16 to 4.61 | 0.54 | 0.18 | 0.961 | Se 51% |
| 10 | 4.34 to 4.88 | 0.50 | 0.14 | 0.957 | Se 43% |
| 11 | 4.49 to 5.06 | 0.56 | 0.12 | 0.952 | Se 47% |
| 12 | 4.91 to 5.40 | 0.58 | 0.09 | 0.946 | Se 47% |
| 13 | 5.16 to 5.67 | 0.59 | 0.12 | 0.940 | Se 42% |
| 14 | 5.45 to 5.89 | 0.51 | 0.10 | 0.934 | O 47% |
| 15 | 5.63 to 6.10 | 0.57 | 0.12 | 0.928 | O 53% |
| 16 | 5.98 to 6.35 | 0.61 | 0.11 | 0.923 | O 50% |
| 17 | 6.28 to 6.60 | 0.57 | 0.09 | 0.916 | O 50% |
| 18 | 6.47 to 7.10 | 0.55 | 0.10 | 0.908 | O 46% |
| 19 | 6.69 to 7.30 | 0.52 | 0.07 | 0.900 | O 48% |
| 20 | 7.01 to 7.59 | 0.48 | 0.08 | 0.892 | O 51% |
| 21 | 7.39 to 7.91 | 0.56 | 0.10 | 0.885 | O 53% |
| 22 | 7.61 to 8.07 | 0.64 | 0.10 | 0.879 | O 56% |
| 23 | 7.73 to 8.25 | 0.66 | 0.12 | 0.874 | O 57% |
| 24 | 7.97 to 8.46 | 0.61 | 0.10 | 0.868 | O 57% |
| 25 | 8.24 to 8.72 | 0.58 | 0.08 | 0.860 | O 68% |
| 26 | 8.43 to 8.92 | 0.52 | 0.10 | 0.853 | O 64% |
| 27 | 8.66 to 9.15 | 0.55 | 0.07 | 0.846 | O 62% |
| 28 | 8.91 to 9.48 | 0.57 | 0.10 | 0.834 | O 54% |
| 29 | 9.48 to 10.05 | 0.53 | 0.06 | 0.821 | O 59% |
| 30 | 9.67 to 10.43 | 0.59 | 0.08 | 0.809 | O 52% |
| 31 | 10.13 to 10.90 | 0.64 | 0.08 | 0.795 | O 45% |
| 32 | 10.67 to 11.08 | 0.63 | 0.06 | 0.783 | O 56% |
| 33 | 11.04 to 11.45 | 0.68 | 0.09 | 0.769 | O 59% |
| 34 | 11.31 to 11.81 | 0.65 | 0.13 | 0.757 | O 53% |
| 35 | 11.75 to 12.11 | 0.82 | 0.08 | 0.746 | O 57% |
| 36 | 12.00 to 12.33 | 0.67 | 0.08 | 0.737 | O 74% |
| 37 | 12.16 to 12.62 | 0.65 | 0.09 | 0.728 | O 75% |
| 38 | 12.40 to 12.72 | 0.69 | 0.06 | 0.721 | O 74% |
| 39 | 12.62 to 13.22 | 0.83 | 0.06 | 0.712 | O 71% |
| 40 | 13.09 to 13.52 | 0.78 | 0.09 | 0.695 | O 69% |
| 41 | 13.55 to 14.02 | 0.98 | 0.06 | 0.678 | O 69% |
| 42 | 13.85 to 14.24 | 0.96 | 0.06 | 0.667 | O 71% |
| 43 | 14.56 to 14.82 | 0.78 | 0.02 | 0.643 | O 84% |
| 44 | 15.19 to 15.40 | 0.66 | 0.03 | 0.621 | O 85% |
| 45 | 15.39 to 15.61 | 0.68 | 0.03 | 0.614 | O 86% |
| 46 | 15.60 to 15.92 | 0.72 | 0.05 | 0.603 | O 85% |
| 47 | 15.92 to 16.10 | 0.63 | 0.04 | 0.595 | O 84% |
| 48 | 16.07 to 16.40 | 0.63 | 0.05 | 0.587 | O 83% |
| 49 | 16.71 to 17.11 | 0.88 | 0.02 | 0.561 | O 81% |
| 50 | 17.16 to 17.66 | 0.87 | 0.05 | 0.547 | O 84% |
| 51 | 17.59 to 17.91 | 0.84 | 0.03 | 0.532 | O 87% |
| 52 | 17.86 to 18.58 | 0.80 | 0.04 | 0.518 | O 85% |
| 53 | 18.48 to 19.43 | 0.80 | 0.03 | 0.487 | O 85% |
| 54 | 19.40 to 19.90 | 0.85 | 0.03 | 0.465 | O 89% |
| 55 | 20.09 to 20.60 | 0.78 | 0.07 | 0.443 | O 87% |
| 56 | 20.39 to 20.96 | 0.70 | 0.05 | 0.432 | O 87% |
| 57 | 20.83 to 21.50 | 0.61 | 0.05 | 0.417 | O 87% |
| 58 | 21.26 to 22.06 | 0.53 | 0.05 | 0.400 | O 85% |
| 59 | 21.78 to 22.66 | 0.50 | 0.08 | 0.386 | O 86% |
| 60 | 22.32 to 23.11 | 0.41 | 0.07 | 0.365 | O 85% |
| 61 | 23.07 to 23.99 | 0.39 | 0.05 | 0.346 | O 86% |
| 62 | 23.55 to 24.34 | 0.41 | 0.06 | 0.333 | O 86% |
| 63 | 24.82 to 24.95 | 0.23 | 0.02 | 0.307 | O 90% |
| 64 | 25.23 to 25.54 | 0.32 | 0.05 | 0.295 | O 89% |
| 65 | 25.45 to 25.90 | 0.32 | 0.05 | 0.287 | O 88% |
| 66 | 26.17 to 26.57 | 0.47 | 0.02 | 0.271 | O 90% |

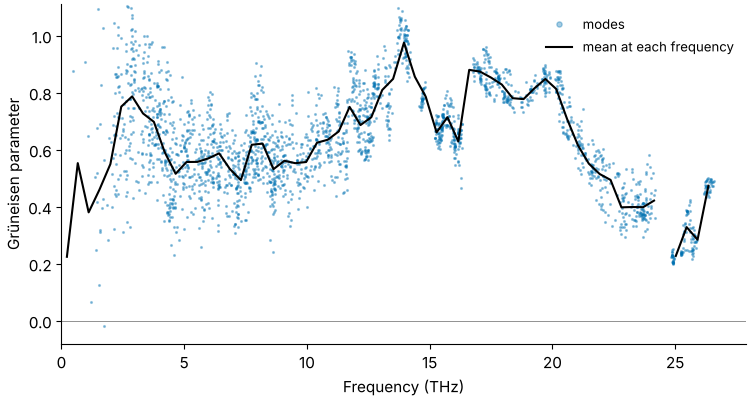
The volume Grüneisen parameters of 2,500 modes of S2 picked at random from the mesh, of which 8 lie outside the plot. A positive one softens as the crystal swells. Modes with a negative one hold 0.2% of the heat capacity at 300 K.

#### Expansion to first order

Warming at a fixed cell builds up a thermal pressure, positive in compression, whose slope with temperature is Σ c·γᵢ/V over the modes, where c is a mode's heat capacity. Letting the cell yield turns that into α = S·Σ c·γ/V. At 300 K, Cv = 2.1527 k per atom and V = 12.454 Å³ per atom, so Cv/V = 2.3866 MPa/K.

| Direction | γ, weighted by heat capacity | Thermal pressure's slope (MPa/K) | α (10⁻⁶/K) |
| --- | --- | --- | --- |
| xx | 0.652 | 1.557 | 8.33 |
| yy | 0.566 | 1.351 | 4.61 |
| zz | 0.694 | 1.656 | 7.32 |
| yz | −0.032 | −0.076 | −7.32 |
| xz | 0.033 | 0.079 | 4.47 |
| xy | −0.025 | −0.059 | −3.28 |

The first three add up to a volume coefficient of 20.3×10⁻⁶/K, and the shears are engineering strains. The tensor's principal values are 2.1, 6.2, 12.0×10⁻⁶/K. Zero-point motion alone swells the static cell by 0.78% in volume. The heat capacity at constant pressure adds T·V·α·C·α, which is 0.0088 k per atom at 300 K.

| T (K) | γ = αBV/Cv | α along a (10⁻⁶/K) | along b | along c | α volume | Volume over the static one (%) | Cp (J/(K mol of atoms)) |
| --- | --- | --- | --- | --- | --- | --- | --- |
| 30 | 0.684 | 0.49 | 0.06 | 0.26 | 0.90 | 0.782 | 0.755 |
| 40 | 0.684 | 0.92 | 0.15 | 0.51 | 1.75 | 0.783 | 1.459 |
| 50 | 0.675 | 1.40 | 0.26 | 0.79 | 2.68 | 0.785 | 2.273 |
| 75 | 0.654 | 2.57 | 0.59 | 1.48 | 5.12 | 0.795 | 4.470 |
| 100 | 0.647 | 3.61 | 1.05 | 2.14 | 7.52 | 0.811 | 6.642 |
| 125 | 0.646 | 4.54 | 1.58 | 2.76 | 9.80 | 0.832 | 8.672 |
| 150 | 0.648 | 5.36 | 2.13 | 3.34 | 11.92 | 0.860 | 10.526 |
| 200 | 0.649 | 6.69 | 3.15 | 4.38 | 15.51 | 0.928 | 13.674 |
| 250 | 0.649 | 7.65 | 3.98 | 5.21 | 18.24 | 1.013 | 16.117 |
| 300 | 0.647 | 8.33 | 4.60 | 5.87 | 20.26 | 1.110 | 17.972 |
| 350 | 0.645 | 8.82 | 5.08 | 6.36 | 21.76 | 1.215 | 19.374 |
| 400 | 0.643 | 9.18 | 5.44 | 6.74 | 22.87 | 1.327 | 20.442 |
| 450 | 0.642 | 9.45 | 5.72 | 7.03 | 23.72 | 1.443 | 21.264 |
| 500 | 0.640 | 9.65 | 5.93 | 7.26 | 24.37 | 1.563 | 21.908 |
| 600 | 0.639 | 9.93 | 6.24 | 7.58 | 25.27 | 1.812 | 22.831 |
| 700 | 0.637 | 10.11 | 6.43 | 7.79 | 25.86 | 2.068 | 23.449 |
| 800 | 0.637 | 10.23 | 6.57 | 7.94 | 26.25 | 2.329 | 23.885 |
| 900 | 0.636 | 10.32 | 6.66 | 8.04 | 26.53 | 2.593 | 24.207 |
| 1000 | 0.635 | 10.38 | 6.73 | 8.11 | 26.74 | 2.859 | 24.455 |

Under 30 K the mesh is too coarse for the few modes that count.

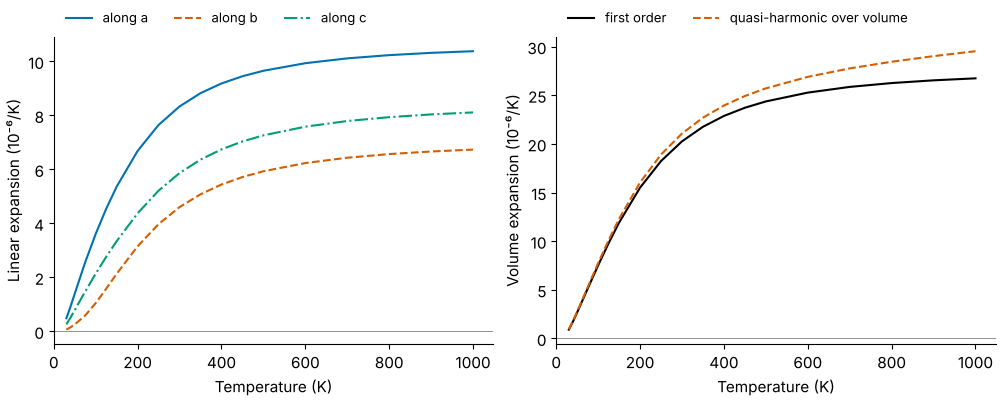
The coefficients of thermal expansion of S2, along the conventional cell's axes to first order (left) and of its volume (right). The quasi-harmonic curve ends where its least free energy leaves the volumes in the fit, or at 1,000 K.

#### The quasi-harmonic approximation over volume

At each of these volumes the cell's shape and the atoms were relaxed in the static potential, and the phonons were calculated again. Energies are in meV per atom, the static one being measured from the static minimum.

| Change (%) | Volume (Å³/atom) | Static energy | Static pressure (GPa) | Lowest mode (THz) | Mean (THz) | Phonons' free energy at 0 K | 300 K | 600 K | 900 K | In the fit |
| --- | --- | --- | --- | --- | --- | --- | --- | --- | --- | --- |
| −3.5 | 12.018 | 3.81 | 2.870 | 0.38 | 12.517 | 77.65 | 54.73 | −21.28 | −133.14 | yes |
| −2.0 | 12.204 | 1.22 | 1.589 | 0.38 | 12.403 | 76.94 | 53.73 | −22.92 | −135.47 | yes |
| −1.0 | 12.329 | 0.30 | 0.778 | 0.38 | 12.328 | 76.48 | 53.06 | −24.00 | −137.02 | yes |
| 0.0 | 12.454 | 0.00 | 0.000 | 0.37 | 12.253 | 76.01 | 52.40 | −25.08 | −138.56 | yes |
| 1.0 | 12.578 | 0.29 | −0.746 | 0.38 | 12.179 | 75.55 | 51.75 | −26.15 | −140.10 | yes |
| 2.0 | 12.703 | 1.15 | −1.463 | 0.37 | 12.105 | 75.09 | 51.10 | −27.22 | −141.62 | yes |
| 3.5 | 12.889 | 3.46 | −2.482 | 0.37 | 11.994 | 74.41 | 50.11 | −28.82 | −143.92 | yes |
| 5.0 | 13.076 | 6.92 | −3.438 | 0.37 | 11.885 | 73.73 | 49.14 | −30.42 | −146.21 | yes |
| 7.0 | 13.325 | 13.19 | −4.618 | 0.36 | 11.741 | 72.84 | 47.85 | −32.56 | −149.28 | yes |
| 9.5 | 13.637 | 23.48 | −5.950 | 0.37 | 11.564 | 71.74 | 46.24 | −35.23 | −153.13 | yes |

The static energy is fitted by a third-order Birch–Murnaghan curve, which gives the calculated pressures within 0.01 GPa, and the phonons' free energy by a parabola, which misses it at 300 K by at most 0.005 meV per atom. Their sum F is least at the equilibrium volume. There B = V·∂²F/∂V², α = (∂s/∂V)/B with s the entropy, and Cp = Cv + T·V·B·α².

| T (K) | Volume (Å³/atom) | B (GPa) | α volume (10⁻⁶/K) | The same to first order | Cp (J/(K mol of atoms)) |
| --- | --- | --- | --- | --- | --- |
| 0 | 12.5519 | 74.7 | 0.0 | 0.0 | 0.000 |
| 50 | 12.5523 | 74.6 | 2.8 | 2.7 | 2.294 |
| 75 | 12.5535 | 74.6 | 5.3 | 5.1 | 4.502 |
| 100 | 12.5555 | 74.6 | 7.7 | 7.5 | 6.685 |
| 125 | 12.5584 | 74.5 | 10.1 | 9.8 | 8.724 |
| 150 | 12.5620 | 74.4 | 12.3 | 11.9 | 10.585 |
| 200 | 12.5709 | 74.2 | 16.0 | 15.5 | 13.741 |
| 250 | 12.5819 | 74.0 | 18.9 | 18.2 | 16.186 |
| 300 | 12.5944 | 73.7 | 21.1 | 20.3 | 18.040 |
| 350 | 12.6082 | 73.4 | 22.7 | 21.8 | 19.441 |
| 400 | 12.6231 | 73.1 | 23.9 | 22.9 | 20.506 |
| 450 | 12.6385 | 72.8 | 24.9 | 23.7 | 21.327 |
| 500 | 12.6543 | 72.5 | 25.7 | 24.4 | 21.969 |
| 600 | 12.6879 | 71.9 | 26.9 | 25.3 | 22.892 |
| 700 | 12.7227 | 71.2 | 27.8 | 25.9 | 23.511 |
| 800 | 12.7583 | 70.5 | 28.4 | 26.3 | 23.951 |
| 900 | 12.7952 | 69.9 | 29.0 | 26.5 | 24.279 |
| 1000 | 12.8328 | 69.2 | 29.5 | 26.7 | 24.536 |

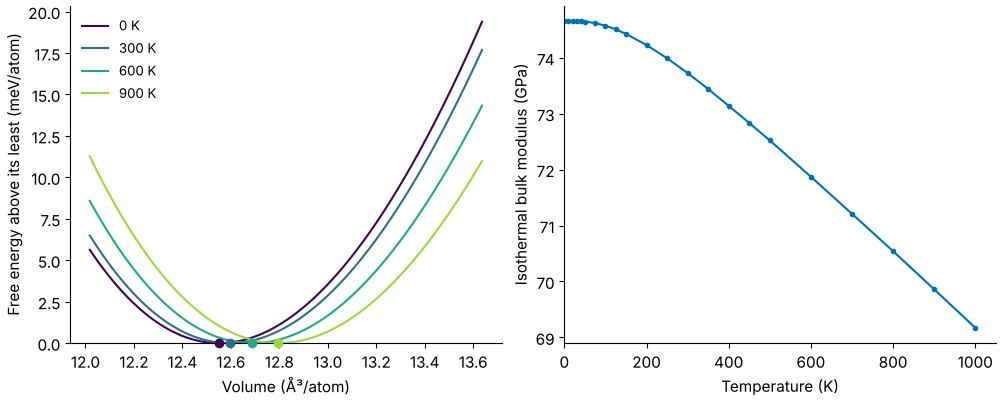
The fitted quasi-harmonic free energy of S2 against volume, each curve measured from its own lowest value, with a dot on each minimum that lies inside the range (left). The bulk modulus is the curvature at the minimum (right).

#### Error bars

The first-order calculation was repeated with a supercell of 1364 atoms, a mesh of 8×6×6 and strains of ±1.0%. Its lowest mode is 0.48 THz. At 300 K the two runs give the following.

| Run | α along a (10⁻⁶/K) | along b | along c | α volume | γ = αBV/Cv | Static B (GPa) | Cp (J/(K mol of atoms)) | Entropy (J/(K mol of atoms)) |
| --- | --- | --- | --- | --- | --- | --- | --- | --- |
| Main | 8.33 | 4.60 | 5.87 | 20.26 | 0.65 | 76.18 | 17.97 | 17.24 |
| Repeated | 8.33 | 4.61 | 5.90 | 20.27 | 0.65 | 76.22 | 17.97 | 17.24 |

The fit over volume was repeated without an outer volume.

| Fit | B (GPa) | α volume (10⁻⁶/K) |
| --- | --- | --- |
| All volumes | 73.73 | 21.07 |
| Without the smallest | 73.78 | 20.97 |
| Without the largest | 73.77 | 21.05 |

| Value | Source | Arithmetic | Change |
| --- | --- | --- | --- |
| Volume expansion, first order (10⁻⁶/K) | supercell, mesh and strain | 20.27 − 20.26 | 0.01 |
| Volume expansion, first order (10⁻⁶/K) | the two theories | 21.07 − 20.26 | 0.81 |
| Volume expansion, quasi-harmonic over volume (10⁻⁶/K) | the two theories | 20.26 − 21.07 | −0.81 |
| Volume expansion, quasi-harmonic over volume (10⁻⁶/K) | the fit's range | 20.97 − 21.07 | −0.10 |
| Grüneisen parameter, αBV/Cv | supercell, mesh and strain | 0.65 − 0.65 | 0.00 |
| Grüneisen parameter, αBV/Cv | the two theories | 0.81 × 0.0319, which is BV/Cv in 10⁶ K | 0.03 |
| Cp (J/(K mol of atoms)) | supercell, mesh and strain | 17.97 − 17.97 | 0.00 |
| Cp (J/(K mol of atoms)) | the expansion's bar | 2 × 0.81/20.26 × 0.07, which is Cp − Cv | 0.01 |
| Vibrational entropy (J/(K mol of atoms)) | supercell, mesh and strain | 17.24 − 17.24 | 0.00 |
| Static bulk modulus (GPa) | supercell, mesh and strain | 76.22 − 76.18 | 0.04 |
| Bulk modulus, quasi-harmonic over volume (GPa) | the fit's range | 73.78 − 73.73 | 0.05 |

A value's bar is the root of the sum of the squares of its changes, and at least one in the last place that is printed.

### The polymorph's values

| At 300 K | Value | Error bar | The bar covers |
| --- | --- | --- | --- |
| Volume expansion, first order (10⁻⁶/K) | 20.3 | ±0.8 | supercell, mesh and strain; the two theories |
| Volume expansion, quasi-harmonic over volume (10⁻⁶/K) | 21.1 | ±0.8 | the two theories; the fit's range |
| Grüneisen parameter, αBV/Cv | 0.65 | ±0.03 | supercell, mesh and strain; the two theories |
| Cp (J/(K mol of atoms)) | 17.97 | ±0.01 | supercell, mesh and strain; the expansion's bar |
| Vibrational entropy (J/(K mol of atoms)) | 17.24 | ±0.01 | supercell, mesh and strain |
| Static bulk modulus (GPa) | 76.2 | ±0.1 | supercell, mesh and strain |
| Bulk modulus, quasi-harmonic over volume (GPa) | 73.7 | ±0.1 | the fit's range |
| Cp (J/(g K)) | 0.529 | ±0.001 | supercell, mesh and strain; the expansion's bar |
| Debye temperature of the hot limit, from the mean square frequency (K) | 870 | not calculated | nothing |

The linear expansion of S2 at 300 K, to first order and in 10⁻⁶/K, is:

| Run | Along a | Along b | Along c | Least principal value | Middle | Greatest |
| --- | --- | --- | --- | --- | --- | --- |
| Main | 8.3 | 4.6 | 5.9 | 2.1 | 6.2 | 12.0 |
| Repeated with other settings | 8.3 | 4.6 | 5.9 | 2.1 | 6.2 | 12.0 |

No bar covers anharmonicity beyond the quasi-harmonic level or the functional's error. The potential has no spins, so magnetic order, its heat capacity and its coupling to the lattice are left out. No separate long-range electric term is added to the phonons, so the splitting of longitudinal from transverse optical modes is missing at Γ and rough near it. Values above room temperature assume that the phase survives.

## Thermal conductivity of the lattice of polymorph S2

The phonons here are calculated in the learned interatomic potential that was used for the structure search.

Phonons carry heat in two ways. Each mode travels as a particle until it is scattered, which gives κ = Σ c·v·v·τ/V from its heat capacity c, group velocity v and lifetime τ. Where branches lie closer together than their widths, heat also passes between them like a wave. That second part, the coherence, comes from the terms of the Green–Kubo formula that join two different branches at one wave vector, each weighted by a Lorentzian of their difference in frequency with the sum of their widths. It is negligible in simple crystals, but its share grows with temperature, and it can dominate in large or soft cells. Both need the modes' widths, and so the cubic part of the energy.

### Polymorph S2

The structure (22 atoms in the primitive cell) is at rest in the potential, and its harmonic constants come from a supercell of 2860 atoms.

#### How anharmonic it is

Six supercells were drawn at each temperature from the harmonic phonons' own distribution of displacements, with zero-point motion and without modes under 0.3 THz. The measure is the rms of the force that the harmonic constants miss, over the rms of the whole force. The test's supercell is smaller than the phonons', and has harmonic constants of its own. Perturbation theory is taken here to be rough where that passes 0.4.

| T (K) | All atoms | O | Cr | Se |
| --- | --- | --- | --- | --- |
| 100 | 0.180 | 0.174 | 0.173 | 0.193 |
| 300 | 0.203 | 0.202 | 0.192 | 0.208 |
| 600 | 0.251 | 0.253 | 0.256 | 0.244 |

#### Third-order force constants

Each atom of the primitive cell was moved by ±0.03 Å along each axis, together with each atom within 5.17 Å of it, in a supercell of 154 atoms. That took 37,152 supercells. From the force F on a third atom, Φ = −[F(+,+) − F(+,−) − F(−,+) + F(−,−)]/(4h²), where h is the step. The constants were kept for the 23,950 ordered sets of three atoms, the first in the primitive cell, that all lie within that range of one another. They should not depend on the order of the three, and averaging over the orders changed them by 0.30%. They should also sum to zero over any one atom, since moving the whole crystal costs nothing. The cut-off breaks that rule slightly, and restoring it changed them by 0.81%.

#### Widths

A mode decays into two others, or merges with one, at a rate given by the golden rule, and its width is that rate over 2π. The sum runs over a mesh of 324 wave vectors, of which 164 are distinct, with tetrahedra for the conservation of energy. Natural isotopes add a width that doesn't depend on temperature. Widths here are full widths in THz, and a lifetime is τ = 1/(2π × width). These are the optical modes at Γ. The rule fails for a mode that is wider than its frequency, and overstates the isotopes' width in a flat branch. No separate long-range electric term is added to the phonons, so the splitting of longitudinal from transverse optical modes is missing at Γ and rough near it.

| Mode | THz | Width at 100 K | 300 K | 600 K | From isotopes | Lifetime at 300 K (ps) |
| --- | --- | --- | --- | --- | --- | --- |
| 4 | 2.89 | 0.0051 | 0.0251 | 0.0542 | 0.0023 | 5.82 |
| 5 | 3.17 | 0.0051 | 0.0253 | 0.0547 | 0.0012 | 6.02 |
| 6 | 3.77 | 0.0058 | 0.0303 | 0.0671 | 0.0007 | 5.13 |
| 7 | 3.86 | 0.0036 | 0.0195 | 0.0436 | 0.0038 | 6.83 |
| 8 | 4.06 | 0.0044 | 0.0242 | 0.0539 | 0.0012 | 6.26 |
| 9 | 4.26 | 0.0064 | 0.0381 | 0.0855 | 0.0035 | 3.82 |
| 10 | 4.70 | 0.0049 | 0.0275 | 0.0619 | 0.0006 | 5.67 |
| 11 | 4.87 | 0.0044 | 0.0262 | 0.0609 | 0.0017 | 5.71 |
| 12 | 5.28 | 0.0091 | 0.0396 | 0.0865 | 0.0027 | 3.76 |
| 13 | 5.38 | 0.0118 | 0.0532 | 0.1153 | 0.0012 | 2.93 |
| 14 | 5.66 | 0.0129 | 0.0511 | 0.1100 | 0.0026 | 2.96 |
| 15 | 6.04 | 0.0199 | 0.0730 | 0.1559 | 0.0010 | 2.15 |
| 16 | 6.16 | 0.0091 | 0.0440 | 0.0969 | 0.0021 | 3.46 |
| 17 | 6.39 | 0.0134 | 0.0634 | 0.1392 | 0.0017 | 2.45 |
| 18 | 6.98 | 0.0116 | 0.0624 | 0.1400 | 0.0015 | 2.49 |
| 19 | 7.05 | 0.0126 | 0.0526 | 0.1134 | 0.0017 | 2.93 |
| 20 | 7.46 | 0.0138 | 0.0681 | 0.1514 | 0.0027 | 2.25 |
| 21 | 7.82 | 0.0119 | 0.0510 | 0.1139 | 0.0027 | 2.96 |
| 22 | 8.07 | 0.0177 | 0.0798 | 0.1783 | 0.0016 | 1.95 |
| 23 | 8.13 | 0.0290 | 0.1134 | 0.2477 | 0.0024 | 1.37 |
| 24 | 8.34 | 0.0186 | 0.0735 | 0.1603 | 0.0014 | 2.12 |
| 25 | 8.66 | 0.0221 | 0.0886 | 0.1914 | 0.0013 | 1.77 |
| 26 | 8.89 | 0.0212 | 0.0842 | 0.1844 | 0.0008 | 1.87 |
| 27 | 8.97 | 0.0233 | 0.0879 | 0.1898 | 0.0011 | 1.79 |
| 28 | 9.41 | 0.0176 | 0.0749 | 0.1660 | 0.0021 | 2.07 |
| 29 | 9.56 | 0.0257 | 0.1010 | 0.2208 | 0.0008 | 1.56 |
| 30 | 9.85 | 0.0215 | 0.0829 | 0.1816 | 0.0008 | 1.90 |
| 31 | 10.33 | 0.0214 | 0.0824 | 0.1799 | 0.0021 | 1.88 |
| 32 | 10.78 | 0.0326 | 0.0985 | 0.2056 | 0.0038 | 1.56 |
| 33 | 11.17 | 0.0342 | 0.1146 | 0.2436 | 0.0034 | 1.35 |
| 34 | 11.34 | 0.0276 | 0.0976 | 0.2163 | 0.0020 | 1.60 |
| 35 | 12.01 | 0.0344 | 0.1080 | 0.2268 | 0.0006 | 1.46 |
| 36 | 12.04 | 0.0727 | 0.1959 | 0.4022 | 0.0022 | 0.803 |
| 37 | 12.48 | 0.0446 | 0.1451 | 0.3210 | 0.0044 | 1.06 |
| 38 | 12.62 | 0.0519 | 0.1433 | 0.2969 | 0.0066 | 1.06 |
| 39 | 12.90 | 0.0639 | 0.1830 | 0.3889 | 0.0022 | 0.859 |
| 40 | 13.16 | 0.0460 | 0.1398 | 0.3066 | 0.0013 | 1.13 |
| 41 | 13.73 | 0.0783 | 0.2576 | 0.5882 | 0.0056 | 0.605 |
| 42 | 14.02 | 0.0754 | 0.1897 | 0.3862 | 0.0064 | 0.811 |
| 43 | 14.66 | 0.0909 | 0.2086 | 0.4150 | 0.0118 | 0.722 |
| 44 | 15.22 | 0.0881 | 0.2014 | 0.3991 | 0.0106 | 0.751 |
| 45 | 15.53 | 0.0929 | 0.1998 | 0.3888 | 0.0163 | 0.737 |
| 46 | 15.70 | 0.0882 | 0.1979 | 0.3910 | 0.0073 | 0.775 |
| 47 | 16.00 | 0.0498 | 0.1262 | 0.2562 | 0.0430 | 0.941 |
| 48 | 16.14 | 0.0846 | 0.1863 | 0.3654 | 0.0036 | 0.838 |
| 49 | 16.69 | 0.0883 | 0.1950 | 0.3820 | 0.0000 | 0.816 |
| 50 | 17.25 | 0.0846 | 0.1778 | 0.3430 | 0.0143 | 0.829 |
| 51 | 17.59 | 0.0907 | 0.2054 | 0.4058 | 0.0003 | 0.774 |
| 52 | 18.07 | 0.0928 | 0.1860 | 0.3548 | 0.0051 | 0.833 |
| 53 | 18.45 | 0.0809 | 0.1839 | 0.3619 | 0.0006 | 0.863 |
| 54 | 19.68 | 0.0875 | 0.1790 | 0.3417 | 0.0413 | 0.723 |
| 55 | 20.20 | 0.1070 | 0.2087 | 0.3943 | 0.0088 | 0.732 |
| 56 | 20.40 | 0.1202 | 0.2235 | 0.4171 | 0.0139 | 0.670 |
| 57 | 20.85 | 0.0904 | 0.1752 | 0.3303 | 0.0019 | 0.898 |
| 58 | 21.22 | 0.1370 | 0.2416 | 0.4425 | 0.0053 | 0.645 |
| 59 | 22.14 | 0.1275 | 0.2086 | 0.3719 | 0.0118 | 0.722 |
| 60 | 22.87 | 0.1502 | 0.2442 | 0.4330 | 0.0135 | 0.618 |
| 61 | 23.25 | 0.1701 | 0.2819 | 0.5026 | 0.0047 | 0.555 |
| 62 | 23.91 | 0.2176 | 0.3474 | 0.6097 | 0.0046 | 0.452 |
| 63 | 24.83 | 0.1586 | 0.2379 | 0.4091 | 0.0192 | 0.619 |
| 64 | 25.23 | 0.1180 | 0.1674 | 0.2828 | 0.0030 | 0.934 |
| 65 | 25.45 | 0.1750 | 0.2612 | 0.4473 | 0.0342 | 0.539 |
| 66 | 26.25 | 0.4076 | 0.5449 | 0.8993 | 0.0668 | 0.260 |

Over the whole mesh at 300 K, with the branches numbered by frequency and the means weighted by heat capacity:

| Branch | Mean THz | Heat capacity (kJ/(m³ K)) | Mean speed (km/s) | Mean width (THz) | Particle conductivity (mW/(m K)) |
| --- | --- | --- | --- | --- | --- |
| 1 | 1.86 | 49.8 | 1.587 | 0.0113 | 1553.0 |
| 2 | 2.13 | 49.7 | 1.932 | 0.0125 | 1882.2 |
| 3 | 2.59 | 49.5 | 1.441 | 0.0174 | 1393.1 |
| 4 | 2.94 | 49.5 | 0.730 | 0.0226 | 84.1 |
| 5 | 3.28 | 49.2 | 0.759 | 0.0223 | 89.5 |
| 6 | 3.61 | 49.0 | 0.672 | 0.0225 | 62.6 |
| 7 | 3.87 | 48.8 | 0.586 | 0.0260 | 44.7 |
| 8 | 4.09 | 48.6 | 0.646 | 0.0285 | 49.4 |
| 9 | 4.34 | 48.4 | 0.520 | 0.0342 | 28.3 |
| 10 | 4.56 | 48.2 | 0.650 | 0.0324 | 42.7 |
| 11 | 4.84 | 48.0 | 0.750 | 0.0334 | 57.7 |
| 12 | 5.13 | 47.7 | 0.575 | 0.0440 | 23.3 |
| 13 | 5.39 | 47.4 | 0.657 | 0.0472 | 27.8 |
| 14 | 5.69 | 47.0 | 0.676 | 0.0541 | 25.3 |
| 15 | 5.94 | 46.8 | 0.570 | 0.0558 | 18.4 |
| 16 | 6.17 | 46.5 | 0.567 | 0.0561 | 18.0 |
| 17 | 6.43 | 46.2 | 0.619 | 0.0592 | 19.3 |
| 18 | 6.77 | 45.7 | 0.725 | 0.0592 | 25.6 |
| 19 | 7.05 | 45.4 | 0.647 | 0.0626 | 20.1 |
| 20 | 7.35 | 45.0 | 0.607 | 0.0670 | 16.7 |
| 21 | 7.63 | 44.6 | 0.595 | 0.0711 | 13.4 |
| 22 | 7.83 | 44.3 | 0.520 | 0.0739 | 10.3 |
| 23 | 8.00 | 44.0 | 0.536 | 0.0790 | 10.3 |
| 24 | 8.22 | 43.7 | 0.505 | 0.0903 | 8.0 |
| 25 | 8.46 | 43.4 | 0.553 | 0.0894 | 9.3 |
| 26 | 8.70 | 43.0 | 0.584 | 0.0873 | 10.9 |
| 27 | 8.93 | 42.6 | 0.668 | 0.0870 | 14.1 |
| 28 | 9.30 | 42.0 | 0.688 | 0.0884 | 14.9 |
| 29 | 9.71 | 41.4 | 0.713 | 0.0920 | 14.8 |
| 30 | 10.08 | 40.8 | 0.901 | 0.1025 | 20.7 |
| 31 | 10.50 | 40.1 | 0.744 | 0.1026 | 14.8 |
| 32 | 10.85 | 39.4 | 0.557 | 0.1105 | 7.4 |
| 33 | 11.25 | 38.7 | 0.614 | 0.1126 | 8.1 |
| 34 | 11.59 | 38.1 | 0.538 | 0.1093 | 6.7 |
| 35 | 11.89 | 37.6 | 0.375 | 0.1621 | 2.1 |
| 36 | 12.14 | 37.1 | 0.450 | 0.1361 | 3.6 |
| 37 | 12.40 | 36.7 | 0.496 | 0.1579 | 3.6 |
| 38 | 12.57 | 36.4 | 0.432 | 0.1586 | 2.7 |
| 39 | 12.83 | 35.9 | 0.534 | 0.1621 | 4.3 |
| 40 | 13.28 | 35.0 | 0.419 | 0.1796 | 2.3 |
| 41 | 13.76 | 34.2 | 0.542 | 0.2266 | 2.8 |
| 42 | 14.05 | 33.6 | 0.471 | 0.2073 | 2.2 |
| 43 | 14.70 | 32.4 | 0.277 | 0.2187 | 0.7 |
| 44 | 15.30 | 31.3 | 0.261 | 0.1874 | 0.7 |
| 45 | 15.50 | 30.9 | 0.264 | 0.1966 | 0.7 |
| 46 | 15.77 | 30.4 | 0.436 | 0.1934 | 1.9 |
| 47 | 16.00 | 30.0 | 0.213 | 0.1819 | 0.5 |
| 48 | 16.22 | 29.6 | 0.372 | 0.1859 | 1.4 |
| 49 | 16.93 | 28.3 | 0.420 | 0.2098 | 1.6 |
| 50 | 17.33 | 27.5 | 0.517 | 0.1912 | 3.2 |
| 51 | 17.74 | 26.8 | 0.386 | 0.1956 | 1.4 |
| 52 | 18.14 | 26.1 | 0.827 | 0.2031 | 5.7 |
| 53 | 19.03 | 24.5 | 1.127 | 0.1977 | 11.3 |
| 54 | 19.68 | 23.4 | 0.505 | 0.2240 | 1.9 |
| 55 | 20.32 | 22.3 | 0.578 | 0.2151 | 2.2 |
| 56 | 20.66 | 21.8 | 0.752 | 0.2314 | 3.7 |
| 57 | 21.14 | 21.0 | 0.942 | 0.2159 | 5.8 |
| 58 | 21.65 | 20.2 | 0.957 | 0.2498 | 5.7 |
| 59 | 22.13 | 19.4 | 0.891 | 0.2286 | 5.4 |
| 60 | 22.80 | 18.4 | 1.043 | 0.2396 | 5.3 |
| 61 | 23.48 | 17.4 | 1.123 | 0.2864 | 5.0 |
| 62 | 23.92 | 16.8 | 0.796 | 0.3088 | 2.2 |
| 63 | 24.89 | 15.5 | 0.113 | 0.3494 | 0.0 |
| 64 | 25.37 | 14.8 | 0.310 | 0.2460 | 0.4 |
| 65 | 25.66 | 14.5 | 0.401 | 0.2417 | 0.7 |
| 66 | 26.34 | 13.6 | 0.448 | 0.5043 | 0.3 |

The heat capacity comes to 2.39 MJ/(m³ K), and the last column to 5.74 W/(m K). The mean mode moves at 0.66 km/s and has a width of 0.11 THz, against a mean spacing between branches of 26.57/66 = 0.40 THz. Weighted by the particle conductivity, the median speed is 2.84 km/s, the median lifetime 24 ps and the median mean free path 75 nm.

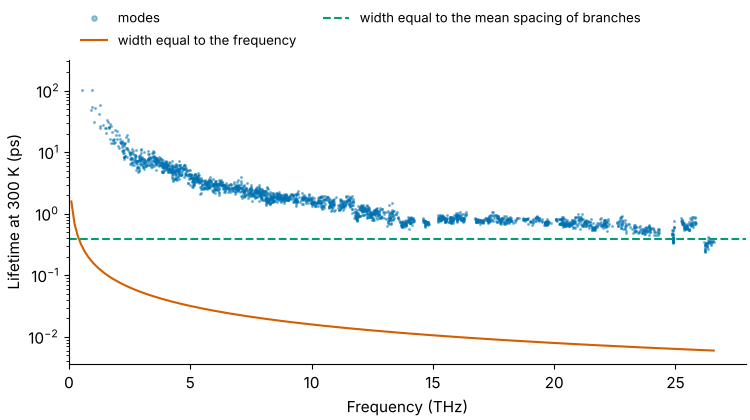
The lifetimes at 300 K of 2,500 modes of S2, picked at random from the mesh's distinct wave vectors. Modes below the dashed line overlap their neighbours, as do some above it where branches crowd. Below the solid line a mode would hardly oscillate, and none of those drawn lies there.

#### The conductivity

Conductivities are in W/(m K). x, y and z are the Cartesian axes in which the conventional cell's unit vectors are a = (1.000, 0.000, 0.000), b = (0.003, 1.000, 0.000), c = (0.102, 0.237, 0.966).

| T (K) | xx | yy | zz | yz | xz | xy | Mean as particles | Mean between branches | Mean in total | Width ÷ frequency, capped at 100%, mean by heat capacity |
| --- | --- | --- | --- | --- | --- | --- | --- | --- | --- | --- |
| 50 | 87.273 | 69.753 | 86.188 | −4.331 | −5.265 | 4.707 | 81.068 | 0.003 | 81.071 | 0.0% |
| 100 | 26.990 | 21.315 | 26.375 | −1.508 | −1.708 | 1.424 | 24.869 | 0.025 | 24.893 | 0.2% |
| 150 | 15.069 | 11.865 | 14.552 | −0.868 | −0.971 | 0.783 | 13.762 | 0.066 | 13.829 | 0.4% |
| 200 | 10.377 | 8.172 | 9.961 | −0.604 | −0.671 | 0.535 | 9.386 | 0.117 | 9.503 | 0.6% |
| 300 | 6.485 | 5.150 | 6.225 | −0.385 | −0.417 | 0.337 | 5.737 | 0.216 | 5.953 | 1.0% |
| 400 | 4.819 | 3.878 | 4.653 | −0.295 | −0.307 | 0.256 | 4.155 | 0.295 | 4.450 | 1.3% |
| 500 | 3.901 | 3.181 | 3.793 | −0.246 | −0.247 | 0.213 | 3.269 | 0.356 | 3.625 | 1.7% |
| 600 | 3.318 | 2.742 | 3.249 | −0.215 | −0.210 | 0.185 | 2.699 | 0.404 | 3.103 | 2.0% |
| 750 | 2.759 | 2.321 | 2.729 | −0.185 | −0.175 | 0.159 | 2.144 | 0.459 | 2.603 | 2.5% |
| 900 | 2.398 | 2.051 | 2.393 | −0.166 | −0.152 | 0.142 | 1.779 | 0.502 | 2.281 | 3.1% |

At 300 K the principal values are 5.00, 5.93 and 6.93, and the terms between branches give 4% of the mean. From 300 to 600 K the mean goes as T to the power −0.94, where particles with a classical heat capacity would give −1. The value at 50 K hangs on few modes, and is the least sure.

With the heat capacity C, the mean conductivity gives the diffusivity κ/C, which sets how fast a change of temperature spreads, and the effusivity √(κC), which sets how much heat a surface takes up.

| T (K) | κ (W/(m K)) | C (MJ/(m³ K)) | Diffusivity (mm²/s) | Effusivity (W √s/(m² K)) |
| --- | --- | --- | --- | --- |
| 100 | 24.9 | 0.885 | 28.1 | 4690 |
| 300 | 5.95 | 2.39 | 2.50 | 3770 |
| 600 | 3.10 | 3.01 | 1.03 | 3060 |

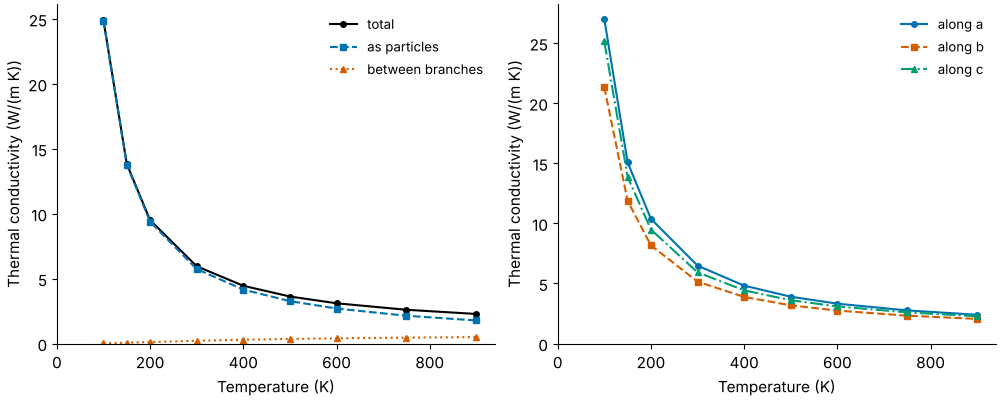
The lattice's thermal conductivity of S2, from the first run (on a mesh, with Lorentzian lines), as the mean over directions with its two parts (left), and in total along the conventional cell's axes (right).

#### Which phonons carry it

| Frequency (THz) | Particle conductivity at 300 K (mW/(m K)) |
| --- | --- |
| 0.00 to 1.33 | 2056.6 |
| 1.33 to 2.66 | 2719.5 |
| 2.66 to 3.99 | 336.5 |
| 3.99 to 5.32 | 206.7 |
| 5.32 to 6.64 | 103.1 |
| 6.64 to 7.97 | 87.7 |
| 7.97 to 9.30 | 57.4 |
| 9.30 to 10.63 | 53.2 |
| 10.63 to 11.96 | 26.8 |
| 11.96 to 13.29 | 15.9 |
| 13.29 to 14.62 | 6.2 |
| 14.62 to 15.95 | 4.0 |
| 15.95 to 17.28 | 3.9 |
| 17.28 to 18.60 | 10.1 |
| 18.60 to 19.93 | 13.0 |
| 19.93 to 21.26 | 10.2 |
| 21.26 to 22.59 | 13.4 |
| 22.59 to 23.92 | 10.3 |
| 23.92 to 25.25 | 1.4 |
| 25.25 to 26.58 | 1.4 |

| Mean free path up to (nm) | Share of the particle conductivity |
| --- | --- |
| 0.48 | 0.4% |
| 0.96 | 1.6% |
| 1.9 | 4.5% |
| 3.9 | 8.9% |
| 7.7 | 13.8% |
| 15 | 18.5% |
| 31 | 25.7% |
| 62 | 41.7% |
| 124 | 64.2% |
| 247 | 85.1% |

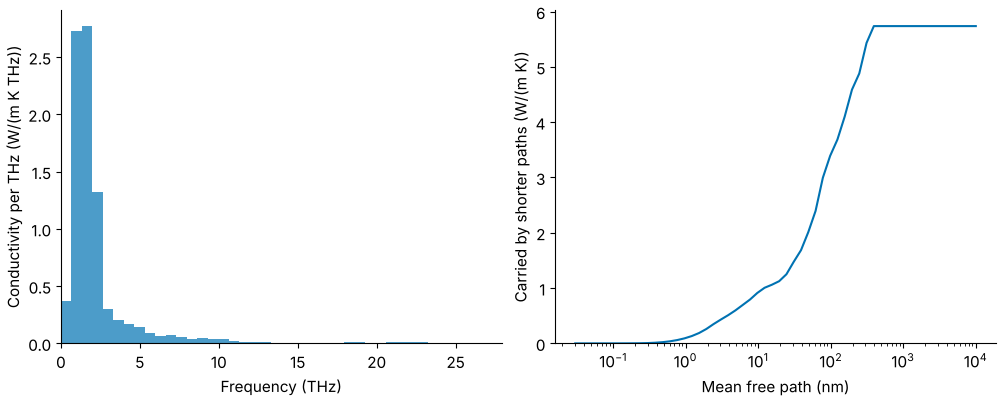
Which phonons of S2 carry the particle part of the conductivity at 300 K, by frequency (left) and accumulated over mean free path (right). Half of it comes from under 1.6 THz, and half from paths shorter than 75 nm.

Walls a distance L apart add a rate of about v/L to each mode. This is the mean conductivity with them, taking the terms between branches as unchanged, beside that of an isotopically pure crystal.

| T (K) | Large crystal | L = 10 nm | L = 30 nm | L = 100 nm | L = 1,000 nm | No isotopes |
| --- | --- | --- | --- | --- | --- | --- |
| 100 | 24.9 | 1.50 | 3.17 | 6.46 | 16.9 | 26.4 |
| 300 | 5.95 | 1.48 | 2.33 | 3.55 | 5.42 | 6.04 |
| 600 | 3.10 | 1.31 | 1.80 | 2.37 | 2.98 | 3.12 |

#### Convergence

At 300 K, as means over directions in W/(m K):

| Run | Wave vectors | Range of the constants (Å) | As particles | Between branches | Total |
| --- | --- | --- | --- | --- | --- |
| Main | 324 | 5.17 | 5.737 | 0.216 | 5.953 |
| Coarser mesh | 120 | 5.17 | 5.098 | 0.213 | 5.311 |
| Coarser mesh and shorter range | 120 | 4.24 | 4.961 | 0.217 | 5.178 |

The runs' differences give an error bar on the mean at 300 K. Where the finer mesh gives more, what a mesh misses is taken to go as its spacing.

| Source | Arithmetic | Change (W/(m K)) |
| --- | --- | --- |
| Mesh, carried on to an endless one | (5.953 − 5.311)/(∛(324/120) − 1) | 1.636 |
| Range of the constants | 5.178 − 5.311 | −0.133 |

The root of the sum of their squares is 1.641 W/(m K).

A finite mesh misses the longest sound waves, and relaxation times treat collisions that keep the crystal momentum as if they resisted the flow. Both tend to make the value too low, and leaving out four-phonon scattering and defects makes it too high.

### The polymorph's values

At 300 K the mean is 6.0 ± 1.6 W/(m K). That bar is the mean's alone, and covers the mesh and the range of the third-order constants, but those constants weren't tested against DFT for S2. It doesn't cover the harmonic supercell's size, four-phonon scattering, the shift of frequencies with temperature or defects, which may matter more.

At 300 K S2 conducts 6.48, 5.15 and 5.93 W/(m K) along its conventional axes a, b and c. Half of its particle part comes from mean free paths under 75 nm, and grains of 30 nm would bring the mean down to 2.33 W/(m K).

In S2 a coarser mesh changes the value at 300 K by −11%, so it isn't converged to better than that. The potential has no spins, so magnetic order, its heat capacity and its coupling to the lattice are left out. No separate long-range electric term is added to the phonons, so the splitting of longitudinal from transverse optical modes is missing at Γ and rough near it. The values are for a perfect crystal, and assume that the phase survives at each temperature.



## Powder patterns and thermal motion of polymorph S2

DFT here is VASP in r²SCAN+rVV10.

The phonons here are calculated in the learned interatomic potential that was used for the structure search.

A powder pattern is how a laboratory would recognise the phase. The lines' places follow from the cell by Bragg's law, λ = 2d sin θ, and their strengths from the structure factor F = Σ f·exp(−2π² g·U·g)·exp(2πi g·r), summed over the atoms. Here g is the reciprocal vector of length 1/d, r an atom's place, U its tensor of mean square displacements, and f its scattering strength. For X-rays f starts at the atomic number and falls with sin θ/λ, and for neutrons it's a fixed length, which doesn't grow with the atomic number. Both come from standard tables for neutral, natural atoms. The wavelength is set to λ = 1.5406 Å (copper Kα₁) throughout.

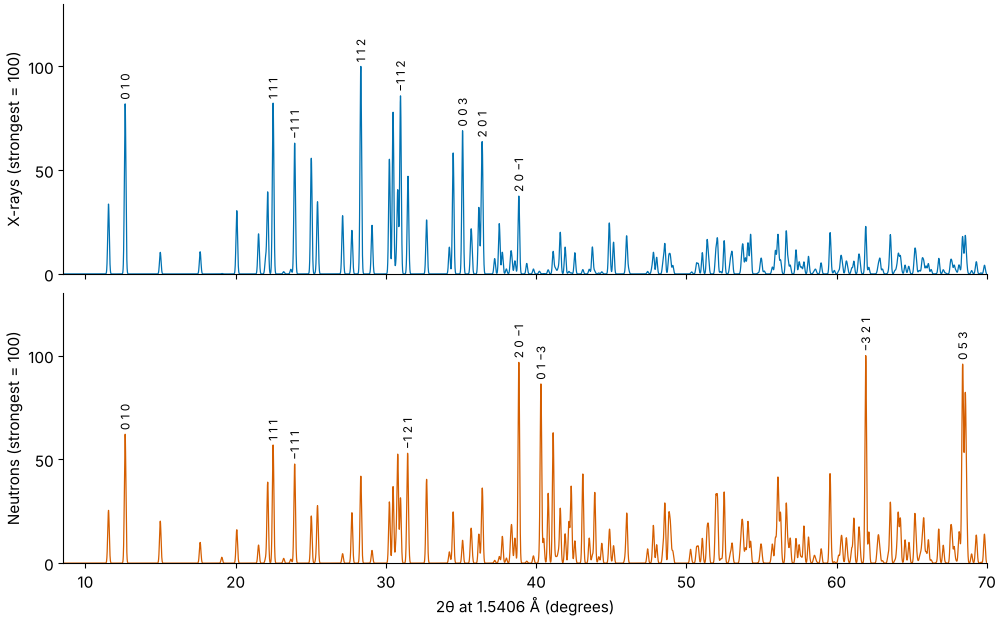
The calculated powder pattern of S2, for X-rays (top) and neutrons (bottom). Lines are given a full width of 0.12°, and some strong peaks are labelled, in the conventional cell of S2, by the reflection that adds the most at their top.

### Polymorph S2

DFT's static cell, in P1, has a = 5.031, b = 7.176 and c = 7.899 Å, with α = 76.3°, β = 84.2° and γ = 89.8°. The thermal strain comes from the learned potential's phonons in twelve strained cells. To first order it is the elastic compliance times Σ E·γ/V, where E is a mode's energy with its zero-point part, γ its Grüneisen tensor and V the volume. At 300 K that gives 0.40%, 0.31% and 0.35% along a, b and c. The cell then has a = 5.052, b = 7.198 and c = 7.927 Å, with α = 76.4°, β = 84.1° and γ = 89.9°, which is 1.1% larger in volume. The fractional coordinates are left as DFT's.

#### Thermal motion

An atom of mass m has U = Σ E·e·e*/(m·ω²), averaged over the mesh's wave vectors and summed over the branches, where E is a mode's energy with its zero-point part and e the atom's part of its eigenvector. These come from the learned potential's harmonic phonons, on a mesh of 12×8×8. A finite mesh misses a little of the longest waves' motion. At 300 K the distinct sites have the following, in Å², with B = 8π²U for the mean.

| Element and Wyckoff letter | x | y | z | Least U | Middle | Greatest | Mean U | B |
| --- | --- | --- | --- | --- | --- | --- | --- | --- |
| O a | 0.4527 | 0.5728 | 0.1921 | 0.0050 | 0.0057 | 0.0095 | 0.0067 | 0.53 |
| O a | 0.5555 | 0.5689 | 0.5401 | 0.0042 | 0.0052 | 0.0091 | 0.0062 | 0.49 |
| O a | 0.3329 | 0.2040 | 0.7320 | 0.0064 | 0.0071 | 0.0159 | 0.0098 | 0.77 |
| O a | 0.0545 | 0.7335 | 0.5915 | 0.0050 | 0.0059 | 0.0075 | 0.0062 | 0.49 |
| O a | 0.3624 | 0.5828 | 0.8598 | 0.0055 | 0.0059 | 0.0124 | 0.0079 | 0.63 |
| O a | 0.5135 | 0.2305 | 0.0890 | 0.0059 | 0.0071 | 0.0133 | 0.0088 | 0.69 |
| O a | 0.0684 | 0.4149 | 0.4595 | 0.0044 | 0.0052 | 0.0087 | 0.0061 | 0.48 |
| O a | 0.0691 | 0.0764 | 0.3678 | 0.0044 | 0.0085 | 0.0155 | 0.0095 | 0.75 |
| O a | 0.5254 | 0.9198 | 0.5987 | 0.0048 | 0.0080 | 0.0144 | 0.0091 | 0.72 |
| O a | 0.8591 | 0.4228 | 0.8171 | 0.0049 | 0.0060 | 0.0089 | 0.0066 | 0.52 |
| O a | 0.7100 | 0.8030 | 0.9164 | 0.0064 | 0.0076 | 0.0194 | 0.0111 | 0.88 |
| O a | 0.9674 | 0.4158 | 0.1406 | 0.0048 | 0.0058 | 0.0084 | 0.0063 | 0.50 |
| O a | 0.5841 | 0.2635 | 0.4106 | 0.0049 | 0.0052 | 0.0072 | 0.0058 | 0.46 |
| O a | 0.9208 | 0.7804 | 0.2669 | 0.0056 | 0.0073 | 0.0157 | 0.0095 | 0.75 |
| Cr a | 0.6923 | 0.6802 | 0.7079 | 0.0039 | 0.0044 | 0.0052 | 0.0045 | 0.36 |
| Cr a | 0.2720 | 0.3164 | 0.2818 | 0.0038 | 0.0044 | 0.0047 | 0.0043 | 0.34 |
| Cr a | 0.2129 | 0.4701 | 0.6577 | 0.0040 | 0.0043 | 0.0049 | 0.0044 | 0.35 |
| Cr a | 0.7675 | 0.5195 | 0.3416 | 0.0039 | 0.0039 | 0.0047 | 0.0042 | 0.33 |
| Se a | 0.1682 | 0.8504 | 0.3727 | 0.0042 | 0.0050 | 0.0069 | 0.0054 | 0.42 |
| Se a | 0.6174 | 0.1365 | 0.6270 | 0.0042 | 0.0050 | 0.0073 | 0.0055 | 0.43 |
| Se a | 0.3919 | 0.7349 | 0.9983 | 0.0042 | 0.0054 | 0.0107 | 0.0067 | 0.53 |
| Se a | 0.8406 | 0.2602 | 0.0236 | 0.0043 | 0.0050 | 0.0058 | 0.0050 | 0.40 |

| T (K) | Mean U of O | Mean U of Cr | Mean U of Se |
| --- | --- | --- | --- |
| 0 | 0.0032 | 0.0014 | 0.0014 |
| 100 | 0.0040 | 0.0020 | 0.0023 |
| 200 | 0.0058 | 0.0031 | 0.0039 |
| 300 | 0.0078 | 0.0043 | 0.0057 |
| 400 | 0.0100 | 0.0056 | 0.0074 |
| 600 | 0.0145 | 0.0083 | 0.0111 |
| 900 | 0.0214 | 0.0123 | 0.0165 |

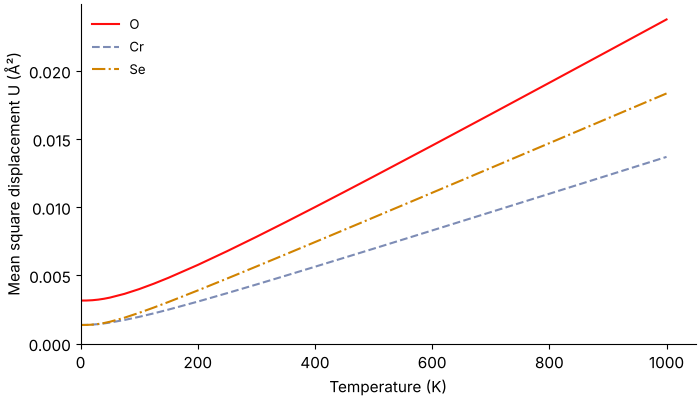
The harmonic mean square displacement along one direction in S2, averaged over directions and over each element's atoms. What remains at 0 K is zero-point motion.

#### The strongest X-ray line, worked through

For 1 1 2, d = 3.1474 Å, so 2θ = 28.33° and sin θ/λ = 0.1589 per Å. Each element's sum is over its atoms in the calculated cell of 22, and holds their phases and thermal factors.

| Element | f (electrons) | Sum, real part | Imaginary part |
| --- | --- | --- | --- |
| O | 6.32 | 0.434 | −1.278 |
| Cr | 19.70 | 2.776 | −0.346 |
| Se | 28.76 | 2.370 | 0.547 |

Adding f times each sum gives |F| = 125.6 electrons. The line's strength is |F|² times the number of equivalent reflections, 2, times the Lorentz and polarisation factor (1 + cos²2θ)/(sin²θ·cos θ) = 30.6. Neutrons have the same form without the factor 1 + cos²2θ.

#### Lines

From 2θ = 3.1° to 70°, 221 distinct reflections reach 1% of the strongest for X-rays or for neutrons. These are the 150 strongest. Reflections that overlap are listed apart.

| h k l | d (Å) | 2θ (°) | Equivalents | X-ray F (electrons) | X-ray strength (strongest = 100) | Neutron F (fm) | Neutron strength (strongest = 100) |
| --- | --- | --- | --- | --- | --- | --- | --- |
| 0 0 1 | 7.6624 | 11.54 | 2 | 28.8 | 33.6 | 10.3 | 26.3 |
| 0 1 0 | 6.9938 | 12.65 | 2 | 49.4 | 81.9 | 17.6 | 64.2 |
| 0 1 1 | 5.9073 | 14.99 | 2 | 20.9 | 10.4 | 11.9 | 20.9 |
| 1 0 0 | 5.0239 | 17.64 | 2 | 25.0 | 10.7 | 9.8 | 10.3 |
| 1 0 1 | 4.4193 | 20.08 | 2 | 48.3 | 30.5 | 14.1 | 16.7 |
| 1 −1 0 | 4.1248 | 21.53 | 2 | 41.4 | 19.3 | 11.1 | 9.0 |
| 1 1 0 | 4.0372 | 22.00 | 2 | 26.7 | 7.7 | 5.7 | 2.3 |
| 1 0 −1 | 4.0128 | 22.13 | 2 | 60.7 | 39.3 | 24.2 | 40.3 |
| 1 1 1 | 3.9492 | 22.50 | 2 | 89.4 | 82.2 | 29.7 | 58.9 |
| −1 1 1 | 3.7155 | 23.93 | 2 | 83.4 | 63.0 | 28.9 | 49.4 |
| 1 −1 1 | 3.5539 | 25.04 | 2 | 82.3 | 55.7 | 20.8 | 23.5 |
| 0 2 0 | 3.4969 | 25.45 | 2 | 66.0 | 34.6 | 23.2 | 28.3 |
| 1 1 −1 | 3.2852 | 27.12 | 2 | 63.5 | 28.0 | 10.1 | 4.7 |
| 1 0 2 | 3.2133 | 27.74 | 2 | 56.2 | 20.9 | 23.7 | 25.1 |
| 1 1 2 | 3.1474 | 28.33 | 2 | 125.6 | 100.0 | 31.8 | 43.3 |
| 0 1 −2 | 3.0684 | 29.08 | 2 | 62.5 | 23.4 | 12.5 | 6.3 |
| 0 2 2 | 2.9536 | 30.23 | 2 | 100.1 | 55.2 | 28.4 | 30.5 |
| 0 2 −1 | 2.9305 | 30.48 | 2 | 119.8 | 77.8 | 32.0 | 38.1 |
| 1 2 1 | 2.9121 | 30.68 | 2 | 27.3 | 4.0 | 16.0 | 9.4 |
| 1 0 −2 | 2.9032 | 30.77 | 2 | 45.2 | 10.8 | 17.7 | 11.5 |
| 1 −2 0 | 2.9011 | 30.80 | 2 | 75.3 | 30.0 | 34.2 | 42.8 |
| −1 1 2 | 2.8848 | 30.97 | 2 | 127.9 | 85.7 | 29.9 | 32.4 |
| −1 2 1 | 2.8437 | 31.43 | 2 | 20.6 | 2.2 | 32.6 | 37.5 |
| 1 2 0 | 2.8401 | 31.47 | 2 | 94.8 | 45.5 | 24.7 | 21.5 |
| 1 −1 2 | 2.7354 | 32.71 | 2 | 74.8 | 26.0 | 35.7 | 41.8 |
| 1 2 2 | 2.6178 | 34.23 | 2 | 55.3 | 12.9 | 13.7 | 5.6 |
| 1 −2 1 | 2.5990 | 34.48 | 2 | 118.4 | 58.2 | 29.1 | 25.2 |
| 0 0 3 | 2.5541 | 35.11 | 2 | 131.4 | 69.0 | 19.9 | 11.4 |
| 1 1 −2 | 2.5156 | 35.66 | 2 | 62.5 | 15.0 | 21.6 | 13.0 |
| 2 0 0 | 2.5120 | 35.72 | 2 | 50.4 | 9.8 | 15.5 | 6.7 |
| −1 2 2 | 2.4802 | 36.19 | 2 | 92.5 | 32.0 | 23.1 | 14.5 |
| 1 2 −1 | 2.4686 | 36.36 | 2 | 80.9 | 24.2 | 14.6 | 5.8 |
| 2 0 1 | 2.4647 | 36.42 | 2 | 115.7 | 49.3 | 35.8 | 34.3 |
| 1 1 3 | 2.4124 | 37.24 | 2 | 45.9 | 7.4 | 7.3 | 1.4 |
| 0 3 1 | 2.3934 | 37.55 | 2 | 83.9 | 24.2 | 11.5 | 3.3 |
| 2 −1 0 | 2.3813 | 37.75 | 2 | 48.8 | 8.1 | 19.1 | 9.2 |
| 2 1 0 | 2.3472 | 38.32 | 2 | 50.5 | 8.4 | 20.3 | 10.1 |
| 0 2 3 | 2.3431 | 38.39 | 2 | 41.5 | 5.6 | 24.1 | 14.1 |
| 0 3 0 | 2.3313 | 38.59 | 2 | 44.1 | 6.3 | 22.7 | 12.5 |
| 2 0 −1 | 2.3161 | 38.85 | 2 | 108.3 | 37.5 | 64.7 | 100.0 |
| 2 −1 1 | 2.2864 | 39.38 | 2 | 40.4 | 5.1 | 6.5 | 1.0 |
| 0 1 −3 | 2.2350 | 40.32 | 2 | 5.8 | 0.1 | 63.1 | 89.0 |
| −1 1 3 | 2.2252 | 40.51 | 2 | 7.9 | 0.2 | 23.5 | 12.2 |
| 2 0 2 | 2.2096 | 40.80 | 2 | 26.3 | 2.0 | 39.9 | 34.8 |
| 1 2 3 | 2.1926 | 41.14 | 2 | 61.9 | 10.8 | 54.9 | 64.8 |
| 1 3 1 | 2.1687 | 41.61 | 2 | 85.4 | 20.0 | 35.9 | 27.2 |
| −1 3 1 | 2.1528 | 41.93 | 2 | 69.3 | 12.9 | 26.5 | 14.6 |
| 2 1 −1 | 2.1405 | 42.18 | 2 | 21.5 | 1.2 | 31.4 | 20.3 |
| 1 −3 0 | 2.1332 | 42.34 | 2 | 14.2 | 0.5 | 43.1 | 38.1 |
| 1 −1 3 | 2.1215 | 42.58 | 2 | 62.7 | 10.2 | 23.4 | 11.1 |
| 1 3 0 | 2.0966 | 43.11 | 2 | 26.1 | 1.7 | 47.0 | 43.7 |
| 1 3 2 | 2.0770 | 43.54 | 2 | 30.3 | 2.3 | 25.3 | 12.5 |
| 2 2 1 | 2.0677 | 43.75 | 2 | 72.7 | 13.0 | 14.2 | 3.9 |
| −1 2 3 | 2.0605 | 43.91 | 2 | 20.5 | 1.0 | 42.5 | 34.7 |
| 2 −1 2 | 2.0399 | 44.37 | 2 | 20.9 | 1.0 | 22.9 | 9.9 |
| −2 2 1 | 2.0187 | 44.86 | 2 | 78.9 | 14.4 | 16.3 | 4.9 |
| 2 2 0 | 2.0186 | 44.87 | 2 | 51.8 | 6.2 | 13.8 | 3.5 |
| −1 3 2 | 2.0168 | 44.91 | 2 | 48.6 | 5.4 | 23.4 | 10.1 |
| 2 0 −2 | 2.0064 | 45.15 | 2 | 79.3 | 14.4 | 20.7 | 7.9 |
| 1 1 −3 | 1.9709 | 46.01 | 2 | 70.6 | 10.9 | 23.1 | 9.5 |
| 0 1 4 | 1.9700 | 46.04 | 2 | 49.1 | 5.3 | 12.3 | 2.7 |
| 1 −3 1 | 1.9695 | 46.05 | 2 | 32.4 | 2.3 | 26.7 | 12.6 |
| 0 0 4 | 1.9156 | 47.42 | 2 | 24.2 | 1.2 | 20.6 | 7.1 |
| 1 3 −1 | 1.9020 | 47.78 | 2 | 12.6 | 0.3 | 19.8 | 6.5 |
| 1 1 4 | 1.9007 | 47.82 | 2 | 70.1 | 9.8 | 28.2 | 13.2 |
| 2 0 3 | 1.8930 | 48.02 | 2 | 63.5 | 8.0 | 23.6 | 9.2 |
| 0 2 4 | 1.8773 | 48.45 | 2 | 54.6 | 5.8 | 21.0 | 7.2 |
| 1 3 3 | 1.8730 | 48.57 | 2 | 86.0 | 14.3 | 42.8 | 29.5 |
| 0 2 −3 | 1.8634 | 48.83 | 2 | 64.2 | 7.9 | 37.1 | 22.1 |
| 2 1 −2 | 1.8600 | 48.93 | 2 | 63.9 | 7.8 | 32.2 | 16.5 |
| 2 2 −1 | 1.8538 | 49.10 | 2 | 45.1 | 3.8 | 18.0 | 5.1 |
| 1 2 4 | 1.8133 | 50.28 | 2 | 8.2 | 0.1 | 20.9 | 6.7 |
| 1 −2 3 | 1.7999 | 50.68 | 2 | 51.5 | 4.6 | 19.1 | 5.5 |
| −1 3 3 | 1.7960 | 50.79 | 2 | 51.5 | 4.6 | 22.7 | 7.7 |
| 2 2 3 | 1.7872 | 51.06 | 2 | 77.0 | 10.2 | 28.8 | 12.3 |
| 2 −2 2 | 1.7769 | 51.38 | 2 | 94.7 | 15.3 | 31.6 | 14.7 |
| −1 1 4 | 1.7739 | 51.48 | 2 | 63.2 | 6.8 | 33.2 | 16.1 |
| 2 −1 3 | 1.7585 | 51.96 | 2 | 79.1 | 10.4 | 45.9 | 30.5 |
| 0 4 2 | 1.7550 | 52.07 | 2 | 99.3 | 16.3 | 46.1 | 30.6 |
| 1 −3 2 | 1.7411 | 52.52 | 2 | 87.5 | 12.4 | 48.8 | 33.7 |
| 2 −3 0 | 1.7284 | 52.93 | 2 | 62.2 | 6.1 | 17.0 | 4.1 |
| −2 1 3 | 1.7255 | 53.03 | 2 | 60.7 | 5.8 | 15.8 | 3.5 |
| −2 3 1 | 1.7246 | 53.06 | 2 | 55.1 | 4.8 | 21.8 | 6.6 |
| −1 2 4 | 1.7085 | 53.60 | 2 | 10.8 | 0.2 | 21.2 | 6.1 |
| 2 3 2 | 1.7059 | 53.69 | 2 | 67.6 | 7.0 | 32.9 | 14.8 |
| 2 0 −3 | 1.7038 | 53.76 | 2 | 61.7 | 5.8 | 24.7 | 8.3 |
| 1 −1 4 | 1.7031 | 53.78 | 2 | 66.3 | 6.7 | 22.5 | 6.9 |
| 1 2 −3 | 1.6988 | 53.93 | 2 | 70.2 | 7.5 | 23.2 | 7.3 |
| 1 4 1 | 1.6947 | 54.07 | 2 | 66.1 | 6.6 | 25.3 | 8.7 |
| −1 4 1 | 1.6933 | 54.12 | 2 | 81.6 | 10.1 | 32.7 | 14.5 |
| 0 3 4 | 1.6887 | 54.28 | 2 | 110.6 | 18.4 | 27.9 | 10.4 |
| 1 4 2 | 1.6700 | 54.94 | 2 | 53.3 | 4.1 | 21.9 | 6.3 |
| 1 3 −2 | 1.6680 | 55.01 | 2 | 61.8 | 5.6 | 21.4 | 6.0 |
| −2 2 3 | 1.6481 | 55.73 | 2 | 47.9 | 3.2 | 26.0 | 8.7 |
| 2 2 −2 | 1.6426 | 55.93 | 2 | 83.6 | 9.8 | 28.8 | 10.7 |
| 1 3 4 | 1.6388 | 56.08 | 2 | 75.8 | 8.0 | 36.4 | 16.9 |
| 3 1 1 | 1.6379 | 56.11 | 2 | 73.2 | 7.5 | 39.6 | 20.0 |
| 3 −1 0 | 1.6370 | 56.14 | 2 | 60.7 | 5.1 | 25.8 | 8.5 |
| 0 4 3 | 1.6339 | 56.25 | 2 | 56.6 | 4.4 | 39.6 | 19.9 |
| 2 1 4 | 1.6327 | 56.30 | 2 | 45.0 | 2.8 | 23.4 | 6.9 |
| 0 4 −1 | 1.6235 | 56.65 | 2 | 122.3 | 20.4 | 48.4 | 29.4 |
| 3 1 0 | 1.6203 | 56.77 | 2 | 68.5 | 6.4 | 26.7 | 9.0 |
| 3 −1 1 | 1.6166 | 56.91 | 2 | 55.6 | 4.2 | 31.5 | 12.3 |
| 2 0 4 | 1.6066 | 57.30 | 2 | 93.5 | 11.6 | 31.5 | 12.3 |
| 3 0 −1 | 1.6014 | 57.50 | 2 | 64.6 | 5.5 | 27.2 | 9.1 |
| 2 1 −3 | 1.5932 | 57.83 | 2 | 66.7 | 5.8 | 39.0 | 18.5 |
| −3 1 1 | 1.5857 | 58.13 | 2 | 80.4 | 8.3 | 32.3 | 12.6 |
| 1 1 5 | 1.5508 | 59.57 | 2 | 124.3 | 18.8 | 61.2 | 43.5 |
| 0 2 −4 | 1.5342 | 60.28 | 2 | 72.3 | 6.2 | 21.7 | 5.4 |
| 0 0 5 | 1.5325 | 60.35 | 2 | 41.4 | 2.0 | 21.9 | 5.5 |
| 1 4 −1 | 1.5256 | 60.65 | 2 | 57.4 | 3.8 | 29.7 | 10.0 |
| 1 −3 3 | 1.5143 | 61.15 | 2 | 72.8 | 6.1 | 44.6 | 22.3 |
| 1 −2 4 | 1.5074 | 61.46 | 2 | 68.8 | 5.4 | 23.0 | 5.9 |
| 2 −1 4 | 1.5066 | 61.50 | 2 | 53.6 | 3.2 | 31.6 | 11.1 |
| −2 3 3 | 1.5053 | 61.56 | 2 | 63.2 | 4.5 | 21.2 | 5.0 |
| 3 2 0 | 1.4972 | 61.93 | 2 | 52.4 | 3.1 | 29.2 | 9.4 |
| 3 2 2 | 1.4970 | 61.94 | 2 | 84.0 | 7.9 | 59.0 | 38.2 |
| −3 2 1 | 1.4968 | 61.95 | 2 | 104.3 | 12.1 | 71.9 | 56.7 |
| 3 −2 1 | 1.4925 | 62.15 | 2 | 53.5 | 3.2 | 37.7 | 15.5 |
| −3 1 2 | 1.4803 | 62.71 | 2 | 26.0 | 0.7 | 23.9 | 6.1 |
| 3 0 −2 | 1.4786 | 62.79 | 2 | 57.7 | 3.6 | 29.8 | 9.5 |
| 3 1 3 | 1.4765 | 62.89 | 2 | 75.0 | 6.1 | 9.9 | 1.1 |
| −1 1 5 | 1.4622 | 63.58 | 2 | 124.1 | 16.2 | 53.2 | 29.9 |
| 2 3 4 | 1.4536 | 64.00 | 2 | 52.2 | 2.8 | 22.1 | 5.1 |
| 2 0 −4 | 1.4516 | 64.10 | 2 | 82.8 | 7.1 | 47.0 | 23.1 |
| 1 3 −3 | 1.4487 | 64.24 | 2 | 85.9 | 7.6 | 45.5 | 21.5 |
| −2 2 4 | 1.4424 | 64.56 | 2 | 63.4 | 4.1 | 32.9 | 11.2 |
| 2 2 −3 | 1.4369 | 64.83 | 2 | 39.0 | 1.5 | 26.2 | 7.1 |
| 1 −4 2 | 1.4295 | 65.21 | 2 | 88.2 | 7.8 | 44.0 | 19.7 |
| 0 1 −5 | 1.4281 | 65.29 | 2 | 81.3 | 6.6 | 25.0 | 6.4 |
| 2 4 0 | 1.4200 | 65.70 | 2 | 80.0 | 6.3 | 27.7 | 7.7 |
| 3 2 −1 | 1.4183 | 65.79 | 2 | 55.9 | 3.1 | 29.6 | 8.8 |
| 3 2 3 | 1.4179 | 65.81 | 2 | 52.1 | 2.7 | 35.5 | 12.6 |
| 3 1 −2 | 1.4151 | 65.96 | 2 | 61.9 | 3.7 | 23.1 | 5.3 |
| 1 −1 5 | 1.4122 | 66.11 | 2 | 43.8 | 1.9 | 29.3 | 8.6 |
| 2 4 3 | 1.3994 | 66.80 | 2 | 77.6 | 5.7 | 40.7 | 16.3 |
| −1 4 4 | 1.3938 | 67.10 | 2 | 46.4 | 2.0 | 30.2 | 8.9 |
| 1 4 −2 | 1.3848 | 67.59 | 2 | 78.0 | 5.6 | 39.5 | 15.1 |
| −1 5 1 | 1.3832 | 67.68 | 2 | 70.6 | 4.6 | 36.0 | 12.5 |
| 1 5 1 | 1.3806 | 67.83 | 2 | 66.9 | 4.1 | 28.8 | 8.0 |
| 3 −3 0 | 1.3749 | 68.15 | 2 | 59.8 | 3.2 | 33.6 | 10.8 |
| 2 0 5 | 1.3739 | 68.21 | 2 | 36.4 | 1.2 | 26.7 | 6.8 |
| 0 5 3 | 1.3709 | 68.37 | 2 | 126.8 | 14.5 | 87.3 | 72.6 |
| 2 1 −4 | 1.3699 | 68.43 | 2 | 80.1 | 5.8 | 66.0 | 41.5 |
| 2 −2 4 | 1.3677 | 68.56 | 2 | 64.2 | 3.7 | 37.6 | 13.4 |
| 3 3 2 | 1.3676 | 68.56 | 2 | 110.6 | 11.0 | 78.3 | 58.2 |
| −3 3 1 | 1.3660 | 68.65 | 2 | 72.0 | 4.6 | 53.2 | 26.8 |
| 1 −5 0 | 1.3555 | 69.26 | 2 | 48.5 | 2.1 | 24.5 | 5.6 |
| −2 3 4 | 1.3546 | 69.32 | 2 | 72.0 | 4.5 | 33.0 | 10.2 |
| 3 3 0 | 1.3457 | 69.84 | 2 | 60.8 | 3.2 | 36.9 | 12.6 |

### Limits

Texture, absorption, anomalous scattering and diffuse scattering are left out. The neutron pattern is the nuclei's alone, with no magnetic lines. No separate long-range electric term is added to the phonons, so the splitting of longitudinal from transverse optical modes is missing at Γ and rough near it.

## Local structure and the atoms' vibrations of polymorph S2

The phonons here are calculated in the learned interatomic potential that was used for the structure search.

Total scattering and X-ray absorption fine structure see distances between atoms, blurred by vibration. Neighbours tend to move together, so the blur is less than their separate motions would give. For two atoms joined by the unit vector d, the mean square relative displacement is σ² = d·U₁·d + d·U₂·d − 2⟨(d·u₁)(d·u₂)⟩, where U is an atom's own mean square displacement and the last term is summed over all the phonons with their phases.

### Polymorph S2

The phonons are the learned potential's, from a supercell of 2860 atoms and a mesh of 12×8×8 wave vectors. Distances are those of its static structure, with no thermal expansion.

#### Near contacts

Each row is a set of contacts that symmetry makes equal, in the first shell of its two elements. Two elements are listed if their shortest distance is within 1.25 times the larger of their nearest-neighbour distances. A shell ends at the widest gap in their distances that begins within 1.35 times the shortest. σ² is in Å². The last column is the share of the two atoms' separate motion at 300 K that their moving together removes.

| Pair | Length (Å) | In the primitive cell | σ² at 20 K | σ² at 100 K | σ² at 200 K | σ² at 300 K | σ² at 450 K | σ² at 600 K | Correlation |
| --- | --- | --- | --- | --- | --- | --- | --- | --- | --- |
| Cr–O | 1.887 | 1 | 0.0023 | 0.0023 | 0.0024 | 0.0027 | 0.0033 | 0.0040 | 71% |
| Cr–O | 1.907 | 1 | 0.0023 | 0.0023 | 0.0025 | 0.0028 | 0.0035 | 0.0042 | 65% |
| Cr–O | 1.911 | 1 | 0.0024 | 0.0024 | 0.0026 | 0.0030 | 0.0037 | 0.0045 | 66% |
| Cr–O | 1.915 | 1 | 0.0024 | 0.0024 | 0.0026 | 0.0029 | 0.0036 | 0.0043 | 69% |
| Cr–O | 1.918 | 1 | 0.0025 | 0.0025 | 0.0027 | 0.0030 | 0.0037 | 0.0046 | 69% |
| Cr–O | 1.920 | 1 | 0.0024 | 0.0025 | 0.0026 | 0.0030 | 0.0037 | 0.0045 | 67% |
| Cr–O | 1.943 | 1 | 0.0024 | 0.0025 | 0.0027 | 0.0030 | 0.0038 | 0.0046 | 67% |
| Cr–O | 1.946 | 1 | 0.0025 | 0.0025 | 0.0027 | 0.0031 | 0.0039 | 0.0048 | 65% |
| Cr–O | 1.953 | 1 | 0.0025 | 0.0025 | 0.0027 | 0.0031 | 0.0038 | 0.0047 | 67% |
| Cr–O | 1.958 | 1 | 0.0026 | 0.0027 | 0.0029 | 0.0033 | 0.0042 | 0.0052 | 66% |
| Cr–O | 1.960 | 1 | 0.0026 | 0.0026 | 0.0029 | 0.0034 | 0.0043 | 0.0053 | 68% |
| Cr–O | 1.971 | 1 | 0.0027 | 0.0027 | 0.0029 | 0.0033 | 0.0042 | 0.0051 | 66% |
| Cr–O | 1.972 | 1 | 0.0028 | 0.0028 | 0.0031 | 0.0036 | 0.0047 | 0.0058 | 68% |
| Cr–O | 1.987 | 1 | 0.0027 | 0.0027 | 0.0030 | 0.0034 | 0.0044 | 0.0054 | 64% |
| Cr–O | 1.996 | 1 | 0.0027 | 0.0028 | 0.0031 | 0.0036 | 0.0047 | 0.0058 | 63% |
| Cr–O | 2.015 | 1 | 0.0029 | 0.0029 | 0.0032 | 0.0038 | 0.0049 | 0.0061 | 61% |
| Cr–O | 2.019 | 1 | 0.0030 | 0.0030 | 0.0034 | 0.0040 | 0.0052 | 0.0065 | 63% |
| Cr–O | 2.044 | 1 | 0.0033 | 0.0033 | 0.0037 | 0.0045 | 0.0059 | 0.0075 | 59% |
| Cr–O | 2.052 | 1 | 0.0030 | 0.0031 | 0.0035 | 0.0042 | 0.0055 | 0.0069 | 55% |
| Cr–O | 2.056 | 1 | 0.0030 | 0.0031 | 0.0036 | 0.0043 | 0.0057 | 0.0073 | 56% |
| Cr–O | 2.056 | 1 | 0.0031 | 0.0033 | 0.0038 | 0.0047 | 0.0063 | 0.0080 | 57% |
| Cr–O | 2.061 | 1 | 0.0032 | 0.0033 | 0.0039 | 0.0048 | 0.0064 | 0.0081 | 59% |
| Cr–O | 2.066 | 1 | 0.0031 | 0.0032 | 0.0037 | 0.0045 | 0.0059 | 0.0075 | 53% |
| Cr–O | 2.139 | 1 | 0.0033 | 0.0038 | 0.0050 | 0.0064 | 0.0089 | 0.0115 | 39% |
| Se–O | 1.661 | 1 | 0.0016 | 0.0016 | 0.0016 | 0.0017 | 0.0019 | 0.0022 | 86% |
| Se–O | 1.674 | 1 | 0.0016 | 0.0016 | 0.0016 | 0.0017 | 0.0019 | 0.0021 | 84% |
| Se–O | 1.682 | 1 | 0.0016 | 0.0016 | 0.0016 | 0.0017 | 0.0019 | 0.0023 | 84% |
| Se–O | 1.682 | 1 | 0.0016 | 0.0016 | 0.0017 | 0.0017 | 0.0020 | 0.0023 | 91% |
| Se–O | 1.694 | 1 | 0.0017 | 0.0017 | 0.0017 | 0.0018 | 0.0021 | 0.0024 | 87% |
| Se–O | 1.696 | 1 | 0.0017 | 0.0017 | 0.0017 | 0.0018 | 0.0021 | 0.0024 | 88% |
| Se–O | 1.722 | 1 | 0.0018 | 0.0018 | 0.0018 | 0.0020 | 0.0023 | 0.0027 | 86% |
| Se–O | 1.724 | 1 | 0.0018 | 0.0018 | 0.0018 | 0.0020 | 0.0023 | 0.0027 | 79% |
| Se–O | 1.741 | 1 | 0.0018 | 0.0018 | 0.0019 | 0.0020 | 0.0024 | 0.0029 | 79% |
| Se–O | 1.742 | 1 | 0.0019 | 0.0019 | 0.0020 | 0.0021 | 0.0025 | 0.0030 | 78% |
| Se–O | 1.749 | 1 | 0.0019 | 0.0019 | 0.0020 | 0.0021 | 0.0025 | 0.0030 | 79% |
| Se–O | 1.751 | 1 | 0.0020 | 0.0020 | 0.0020 | 0.0022 | 0.0026 | 0.0032 | 80% |

Where a shell is narrow, a measurement sees its thermal σ² and the static variance of its lengths added together. By kind, and split at any gap of over 0.2 Å, these are:

| Pair | Contacts in the primitive cell | Mean length (Å) | Static variance (Å²) | Thermal σ² at 20 K (Å²) | At 300 K | Range of lengths (Å) | Range of σ² at 300 K |
| --- | --- | --- | --- | --- | --- | --- | --- |
| Cr–O | 24 | 1.985 | 0.0040 | 0.0027 | 0.0037 | 1.887 to 2.139 | 0.0027 to 0.0064 |
| Se–O | 12 | 1.710 | 0.0009 | 0.0017 | 0.0019 | 1.661 to 1.751 | 0.0017 to 0.0022 |

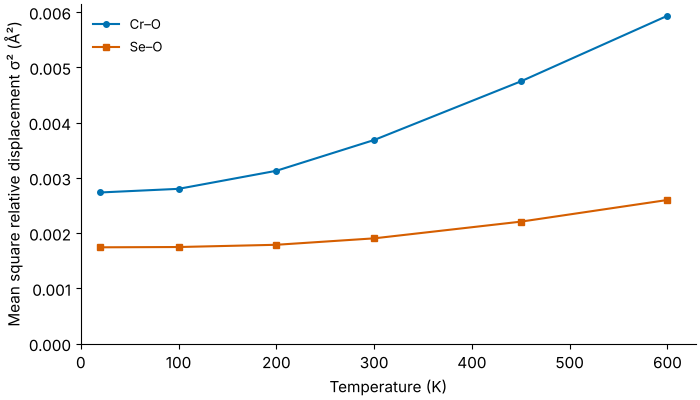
The mean σ² of each kind of near contact in S2. A stiff bond has a small value that rises slowly.

#### Pair distribution

Every pair within 13.5 Å adds a Gaussian of variance σ² at its distance. With ρᵢⱼ(r) the pairs of two elements per Å and per atom, each counted from both of its atoms, ρ the atoms per Å³ and w an element's weight, G(r) = Σ wᵢ·wⱼ·ρᵢⱼ(r)/(⟨w⟩²·r) − 4πr·ρ. Here ρ = 1/12.454. For X-rays w is taken as the atomic number, and for neutrons it is the natural element's scattering length in pymatgen's table. At 300 K, in 1/Å²:

| r (Å) | X-rays | neutrons |
| --- | --- | --- |
| 1.20 | −1.21 | −1.21 |
| 1.30 | −1.31 | −1.31 |
| 1.40 | −1.41 | −1.41 |
| 1.50 | −1.51 | −1.51 |
| 1.60 | −0.98 | −0.84 |
| 1.70 | 3.47 | 4.69 |
| 1.80 | −0.25 | −0.01 |
| 1.90 | 1.15 | 0.53 |
| 2.00 | 1.54 | 0.82 |
| 2.10 | −0.64 | −0.94 |
| 2.20 | −1.97 | −2.02 |
| 2.30 | −2.30 | −2.30 |
| 2.40 | −2.38 | −2.26 |
| 2.50 | −2.20 | −1.29 |
| 2.60 | −1.62 | 0.83 |
| 2.70 | −0.59 | 2.09 |
| 2.80 | −1.16 | 1.81 |
| 2.90 | −0.58 | 1.35 |
| 3.00 | 0.54 | 0.93 |
| 3.10 | 1.21 | 0.46 |
| 3.20 | 1.71 | −0.28 |
| 3.30 | 1.91 | −0.73 |
| 3.40 | 2.50 | −0.29 |
| 3.50 | 1.71 | 0.02 |
| 3.60 | 0.47 | −0.05 |
| 3.70 | 0.07 | −0.34 |
| 3.80 | −0.03 | −0.62 |
| 3.90 | 0.16 | −0.22 |
| 4.00 | 0.90 | 0.18 |
| 4.10 | 0.39 | −0.19 |
| 4.20 | −0.73 | −0.35 |
| 4.30 | −0.50 | 0.04 |
| 4.40 | −0.35 | −0.03 |
| 4.50 | −0.34 | 0.01 |
| 4.60 | −0.44 | 0.27 |
| 4.70 | −0.90 | 0.18 |
| 4.80 | −1.51 | −0.16 |
| 4.90 | −0.93 | 0.11 |
| 5.00 | 0.52 | 0.84 |
| 5.10 | 0.40 | 0.79 |
| 5.20 | −0.61 | 0.21 |
| 5.30 | −0.32 | −0.09 |
| 5.40 | −0.10 | −0.43 |
| 5.50 | 0.79 | 0.22 |
| 5.60 | 1.49 | 1.05 |
| 5.70 | 0.28 | 0.26 |
| 5.80 | −0.77 | −1.10 |
| 5.90 | −0.18 | −1.49 |
| 6.00 | 0.43 | −1.09 |
| 6.10 | 0.78 | −0.47 |
| 6.20 | 0.23 | −0.18 |
| 6.30 | 0.32 | 0.16 |
| 6.40 | 0.04 | 0.17 |
| 6.50 | −1.27 | −0.24 |
| 6.60 | −1.26 | −0.26 |
| 6.70 | −0.55 | −0.11 |
| 6.80 | −0.39 | −0.01 |
| 6.90 | −0.46 | 0.08 |
| 7.00 | −0.20 | 0.21 |
| 7.10 | 0.76 | 0.85 |
| 7.20 | 1.10 | 1.08 |
| 7.30 | 0.46 | 0.56 |
| 7.40 | −0.17 | 0.17 |
| 7.50 | −0.40 | 0.14 |
| 7.60 | −0.21 | 0.37 |
| 7.70 | 0.19 | 0.30 |
| 7.80 | 1.01 | 0.37 |
| 7.90 | 1.05 | −0.02 |
| 8.00 | −0.97 | −1.22 |

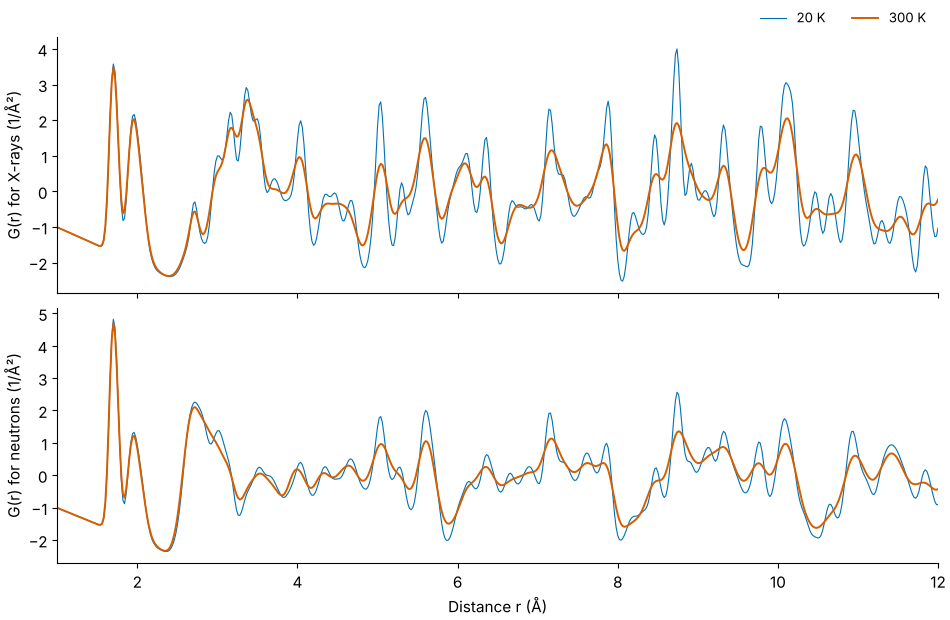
The reduced pair distribution function of S2 at 20 and 300 K, weighted for X-rays and for neutrons. The peaks' widths come from harmonic vibration alone, with no instrument's blur.

#### Kinetic energies and isotopes

An atom's kinetic energy K is half of its share of every mode's energy, and its mean force constant is its mass times its mean square angular frequency. K exceeds the classical 3kT/2 by an amount that, when hot, goes as the force constant over the mass, so among one element's sites the stiffest draws the heavy isotopes most. Modes too soft to count elsewhere are given their classical energy here. For a nominal isotope one unit heavier than the element's mean mass m, whether or not it has one, ln β = (K/kT − 3/2)/(m + 1), to first order in the mass. For the first site below at 300 K that is (56.720/25.852 − 1.5)/(16.00 + 1) = 40.83×10⁻³. Between two phases at equilibrium the difference of their 1000 ln β is the vibrational part of the fractionation, per thousand. In the heaviest elements the nucleus's size matters more.

| Element | Atoms | Nearest neighbour (Å) | K at 20 K (meV) | K at 300 K | K at 600 K | Force constant (N/m) | 1000 ln β at 300 K | At 600 K |
| --- | --- | --- | --- | --- | --- | --- | --- | --- |
| O | 1 | 1.724 | 44.938 | 56.720 | 87.476 | 262 | 40.83 | 11.29 |
| O | 1 | 1.887 | 46.337 | 57.438 | 87.831 | 271 | 42.46 | 11.69 |
| O | 1 | 1.696 | 41.766 | 55.338 | 86.749 | 243 | 37.68 | 10.46 |
| O | 1 | 1.749 | 46.886 | 57.582 | 87.893 | 272 | 42.79 | 11.76 |
| O | 1 | 1.722 | 44.338 | 56.477 | 87.340 | 258 | 40.27 | 11.13 |
| O | 1 | 1.661 | 41.543 | 55.499 | 86.976 | 251 | 38.05 | 10.72 |
| O | 1 | 1.911 | 45.707 | 56.810 | 87.429 | 259 | 41.03 | 11.23 |
| O | 1 | 1.674 | 43.060 | 56.933 | 87.867 | 276 | 41.31 | 11.73 |
| O | 1 | 1.682 | 44.020 | 57.137 | 87.884 | 275 | 41.78 | 11.75 |
| O | 1 | 1.742 | 43.157 | 55.300 | 86.608 | 238 | 37.60 | 10.30 |
| O | 1 | 1.682 | 42.357 | 55.854 | 87.080 | 252 | 38.86 | 10.84 |
| O | 1 | 1.751 | 44.398 | 55.815 | 86.851 | 244 | 38.77 | 10.58 |
| O | 1 | 1.741 | 48.947 | 59.092 | 88.807 | 297 | 46.23 | 12.80 |
| O | 1 | 1.694 | 42.736 | 56.057 | 87.188 | 255 | 39.32 | 10.96 |
| Cr | 1 | 1.887 | 30.064 | 47.582 | 82.220 | 393 | 6.43 | 1.70 |
| Cr | 1 | 1.918 | 29.775 | 47.255 | 82.026 | 376 | 6.19 | 1.63 |
| Cr | 1 | 1.911 | 28.516 | 46.567 | 81.652 | 344 | 5.68 | 1.49 |
| Cr | 1 | 1.907 | 29.788 | 47.204 | 81.998 | 374 | 6.15 | 1.62 |
| Se | 1 | 1.674 | 24.899 | 46.540 | 81.827 | 556 | 3.75 | 1.03 |
| Se | 1 | 1.682 | 24.729 | 46.445 | 81.770 | 548 | 3.71 | 1.02 |
| Se | 1 | 1.682 | 23.887 | 46.259 | 81.669 | 535 | 3.62 | 0.99 |
| Se | 1 | 1.661 | 24.433 | 46.209 | 81.640 | 531 | 3.59 | 0.99 |

### Limits

The motion is harmonic, so the peaks are symmetric. These values have no error bar of their own. The potential has no spins, so magnetic order, its heat capacity and its coupling to the lattice are left out. No separate long-range electric term is added to the phonons, so the splitting of longitudinal from transverse optical modes is missing at Γ and rough near it.

## Optical properties of Cr2Se2O7 in polymorph S2

It is one ordered structure, in space group P1.

#### Set-up

The cell has 22 atoms, and these vectors in Å, which fix the axes x, y and z and all fractional coordinates: a₁ = (5.0315, -0.0002, -0.0004); a₂ = (0.0232, 7.1756, 0.0011); a₃ = (0.8010, 1.8733, 7.6322). The ground state is that of r²SCAN+rVV10 in VASP, at 600 eV on a 5×4×3 mesh, with 164 valence electrons. A Hubbard U − J of 2.2 eV on the d shell of Cr is added, as calculated in VASP for this composition, chosen within the range tried to match HSE06's moment, and the structure is kept as it was relaxed, without a U and with the relaxation's own spins. The spins are in the lowest collinear order that was found for a cell of 22 atoms, with all parallel.

```
       N       E                     dE             d eps       ncg     rms          rms(c)
DAV:   1     0.401111721740E+04    0.40111E+04   -0.78489E+04 15064   0.208E+03
DAV:   2     0.589128992343E+03   -0.34220E+04   -0.32811E+04 19184   0.113E+03
DAV:   3    -0.165753164698E+03   -0.75488E+03   -0.69748E+03 24848   0.562E+02
DAV:   4    -0.302972621759E+03   -0.13722E+03   -0.12929E+03 26272   0.304E+02
DAV:   5    -0.321716077633E+03   -0.18743E+02   -0.17788E+02 26032   0.943E+01
DAV:   6    -0.324968711404E+03   -0.32526E+01   -0.30424E+01 26288   0.388E+01    0.513E+01
DAV:   7    -0.232347771732E+03    0.92621E+02   -0.96897E+01 24424   0.116E+02    0.252E+01
DAV:   8    -0.231826874884E+03    0.52090E+00   -0.29658E+01 25752   0.462E+01    0.195E+01
DAV:   9    -0.232363631920E+03   -0.53676E+00   -0.55049E+00 26752   0.183E+01    0.136E+01
DAV:  10    -0.232810852982E+03   -0.44722E+00   -0.33186E+00 25320   0.178E+01    0.507E+00
DAV:  11    -0.233011099465E+03   -0.20025E+00   -0.80908E-01 25168   0.713E+00    0.189E+00
DAV:  12    -0.232986596904E+03    0.24503E-01   -0.13104E-01 26392   0.346E+00    0.103E+00
DAV:  13    -0.232990022111E+03   -0.34252E-02   -0.62034E-02 26216   0.255E+00    0.393E-01
DAV:  14    -0.232990355556E+03   -0.33345E-03   -0.82903E-03 25528   0.127E+00    0.220E-01
DAV:  15    -0.232990709779E+03   -0.35422E-03   -0.24382E-03 26560   0.410E-01    0.122E-01
DAV:  16    -0.232990911696E+03   -0.20192E-03   -0.38593E-04 26064   0.264E-01    0.486E-02
DAV:  17    -0.232990998298E+03   -0.86602E-04   -0.17559E-04 22160   0.142E-01    0.350E-02
DAV:  18    -0.232991000608E+03   -0.23104E-05   -0.22105E-05 13432   0.631E-02
   1 F= -.23299100E+03 E0= -.23299100E+03  d E =-.124232E-15  mag=    12.0003
```

Its density was then held while many empty bands were found on other meshes. ε₂ is the sum of the squared dipoles of all the vertical transitions at each energy, integrated by tetrahedra, and ε₁ follows from it by the Kramers–Kronig relation. This treats electrons and holes as independent, so it has no excitons, no local fields and no transitions that need a phonon. These are the optical run's main settings.

```
ENCUT = 600
NBANDS = 180
ISMEAR = -5
SIGMA = 0.03
ISPIN = 2
LDAU = True
LDAUL = -1 2 -1
LDAUU = 0.0 2.2 0.0
METAGGA = R2SCAN
LUSE_VDW = True
BPARAM = 11.95
CPARAM = 0.0093
ICHARG = 11
LOPTICS = True
OMEGAMAX = 120
NEDOS = 12001
CSHIFT = 1e-06
```

#### Convergence

On the 4×3×2 mesh VASP's real part begins with the static tensor:

```
  frequency dependent      REAL DIELECTRIC FUNCTION (independent particle, no local field effects) density-density
     E(ev)        X           Y           Z          XY          YZ          ZX
    0.000000    4.114070    4.279983    4.542548    0.155565    0.037637   -0.050556
```

On the 5×4×3 mesh VASP's real part begins with the static tensor:

```
  frequency dependent      REAL DIELECTRIC FUNCTION (independent particle, no local field effects) density-density
     E(ev)        X           Y           Z          XY          YZ          ZX
    0.000000    4.127075    4.292221    4.555108    0.155234    0.037127   -0.050961
```

| Mesh | Distinct points | Bands | Complete to (eV) | Least direct gap (eV) | ε₁(0) along x | Along y | Along z | Mean |
| --- | --- | --- | --- | --- | --- | --- | --- | --- |
| 4×3×2 | 14 | 184 | 26.48 | 2.532 | 4.114 | 4.280 | 4.543 | 4.312 |
| 5×4×3 | 31 | 192 | 27.65 | 2.532 | 4.127 | 4.292 | 4.555 | 4.325 |

A run is complete up to its top band's lowest level, measured from the valence top. VASP rounds the number of bands up to suit its processors, so two meshes can have unlike numbers. The finer mesh is the one used from here on. As a check, the static limit was also summed directly from the dipoles at the mesh's points, as ε = 1 + (8π e²/V) Σ w r²/ΔE, where r² is the squared dipole as a mean over x, y and z, with e² = 14.400 eV Å, V = 275.55 Å³ and w each point's weight with its spins. That gives 4.325, against 4.325 from VASP. Up to 24 eV, where both runs are complete, this sum is 4.214 on the coarser mesh and 4.213 on the finer. The table shows how this sum and the oscillator strengths build up with the transitions' energy.

| Up to (eV) | ε₁(0) so far | Electrons' worth of strength |
| --- | --- | --- |
| 3 | 1.015 | 0.02 |
| 4 | 1.109 | 0.27 |
| 5 | 1.369 | 1.35 |
| 6 | 1.843 | 4.26 |
| 7 | 2.375 | 8.74 |
| 8 | 2.784 | 13.31 |
| 9 | 3.048 | 17.08 |
| 10 | 3.236 | 20.47 |
| 12 | 3.513 | 27.07 |
| 14 | 3.700 | 33.37 |
| 16 | 3.842 | 39.75 |
| 18 | 3.980 | 47.72 |
| 20 | 4.086 | 55.36 |
| 22 | 4.162 | 61.98 |
| 24 | 4.213 | 67.43 |
| 26 | 4.246 | 71.53 |
| 28 | 4.270 | 74.99 |
| 30 | 4.286 | 77.61 |
| all | 4.325 | 92.37 |

A complete set of bands would give about the cell's 164 electrons, so 72 are missing, all in transitions above 27.65 eV. One electron's strength at the energy ΔE adds (4π e² ħ²/mV)/ΔE² = 5.00 eV²/ΔE² to the static permittivity. So the permittivity here is too low, by at most 72 × 5.00/27.65² = 0.47, and by less as far as those transitions lie higher.

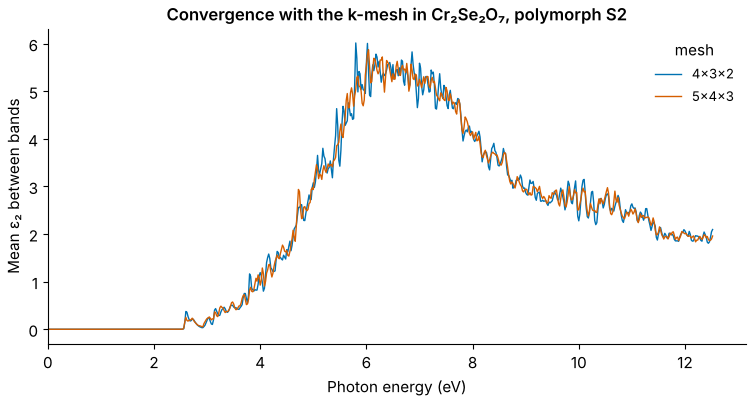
The mean ε₂ of transitions between bands on each k-mesh, as calculated, with no shift and no further smoothing.

#### The gap

The band edges were sought on the finer mesh and in a further run at the held density, at Γ and at the points where the band edges lay without a U. These are VASP's levels in eV round the gap, where the edges and the least direct gap lie.

```
 spin component 1
 k-point     1 :       0.0000    0.0000    0.0000
  band No.  band energies     occupation
     87       3.7349      1.00000
     88       3.9731      1.00000
     89       6.5047      0.00000
     90       6.9457      0.00000
 spin component 1
 k-point    11 :       0.4000    0.5000    0.0000
  band No.  band energies     occupation
     87       3.8300      1.00000
     88       3.8962      1.00000
     89       6.4637      0.00000
     90       7.0340      0.00000
```

So r²SCAN+rVV10+U has the valence top at Γ, spin 1 and the conduction bottom at (0.4, 0.5, 0), spin 1, and its gap is 6.4637 − 3.9731 = 2.491 eV. The least direct gap is 2.532 eV, at Γ, spin 1.

A semilocal functional tends to make gaps too narrow, so the levels were calculated again in the hybrid HSE06, with no U. A gap needs fewer k-points than a spectrum does. It was run at 500 eV on a 3×2×2 mesh, with the points where the band edges lay without a U added at no weight where the mesh lacks them. r²SCAN+U was run first with the same settings and no rVV10, to give the starting orbitals and a gap to compare with.

```
 spin component 1
 k-point     1 :       0.0000    0.0000    0.0000
  band No.  band energies     occupation
     87       3.7440      1.00000
     88       3.9801      1.00000
     89       6.5224      0.00000
     90       6.9618      0.00000
 k-point     2 :       0.3333    0.0000    0.0000
  band No.  band energies     occupation
     87       3.8267      1.00000
     88       3.9427      1.00000
     89       6.5552      0.00000
     90       6.9048      0.00000
 k-point     3 :       0.0000    0.5000    0.0000
  band No.  band energies     occupation
     87       3.7629      1.00000
     88       3.8696      1.00000
     89       6.5042      0.00000
     90       6.8955      0.00000
 k-point     4 :       0.3333    0.5000    0.0000
  band No.  band energies     occupation
     87       3.8236      1.00000
     88       3.8949      1.00000
     89       6.4861      0.00000
     90       7.0233      0.00000
 k-point     5 :       0.0000    0.0000    0.5000
  band No.  band energies     occupation
     87       3.7491      1.00000
     88       3.9581      1.00000
     89       6.7435      0.00000
     90       7.0210      0.00000
 k-point     6 :       0.3333    0.0000    0.5000
  band No.  band energies     occupation
     87       3.8086      1.00000
     88       3.9589      1.00000
     89       6.6165      0.00000
     90       6.9266      0.00000
 k-point     7 :       0.0000    0.5000    0.5000
  band No.  band energies     occupation
     87       3.7595      1.00000
     88       3.8417      1.00000
     89       6.8053      0.00000
     90       6.9373      0.00000
 k-point     8 :       0.3333    0.5000    0.5000
  band No.  band energies     occupation
     87       3.8377      1.00000
     88       3.9145      1.00000
     89       6.6080      0.00000
     90       6.9481      0.00000
 k-point     9 :      -0.2500    0.2500    0.0000
  band No.  band energies     occupation
     87       3.8182      1.00000
     88       3.9034      1.00000
     89       6.4940      0.00000
     90       6.9391      0.00000
 spin component 2
 k-point     1 :       0.0000    0.0000    0.0000
  band No.  band energies     occupation
     75       2.5939      1.00000
     76       2.8109      1.00000
     77       7.0247      0.00000
     78       7.4789      0.00000
 k-point     2 :       0.3333    0.0000    0.0000
  band No.  band energies     occupation
     75       2.6639      1.00000
     76       2.8357      1.00000
     77       7.0052      0.00000
     78       7.3365      0.00000
 k-point     3 :       0.0000    0.5000    0.0000
  band No.  band energies     occupation
     75       2.6469      1.00000
     76       2.7806      1.00000
     77       7.0044      0.00000
     78       7.3598      0.00000
 k-point     4 :       0.3333    0.5000    0.0000
  band No.  band energies     occupation
     75       2.5219      1.00000
     76       2.6476      1.00000
     77       6.9853      0.00000
     78       7.2736      0.00000
 k-point     5 :       0.0000    0.0000    0.5000
  band No.  band energies     occupation
     75       2.5530      1.00000
     76       2.8418      1.00000
     77       6.9756      0.00000
     78       7.4029      0.00000
 k-point     6 :       0.3333    0.0000    0.5000
  band No.  band energies     occupation
     75       2.6297      1.00000
     76       2.7991      1.00000
     77       6.9316      0.00000
     78       7.2048      0.00000
 k-point     7 :       0.0000    0.5000    0.5000
  band No.  band energies     occupation
     75       2.5177      1.00000
     76       2.7802      1.00000
     77       6.9728      0.00000
     78       7.3472      0.00000
 k-point     8 :       0.3333    0.5000    0.5000
  band No.  band energies     occupation
     75       2.5067      1.00000
     76       2.6296      1.00000
     77       6.8922      0.00000
     78       7.1919      0.00000
 k-point     9 :      -0.2500    0.2500    0.0000
  band No.  band energies     occupation
     75       2.5650      1.00000
     76       2.7759      1.00000
     77       7.0175      0.00000
     78       7.3268      0.00000
```

Its gap is 6.4861 − 3.9801 = 2.506 eV, and its least direct gap among these few points 2.542 eV. The hybrid then took these settings and cycles.

```
ENCUT = 500
NBANDS = 104
ISPIN = 2
GGA = PE
LHFCALC = True
HFSCREEN = 0.20787
PRECFOCK = Fast
```

```
       N       E                     dE             d eps       ncg     rms          rms(c)
DAV:   1    -0.204068215969E+03   -0.20407E+03   -0.27263E+00  5928   0.177E+01    0.134E+00
DAV:   2    -0.204106767199E+03   -0.38551E-01   -0.25245E-01  7432   0.464E+00    0.107E+00
DAV:   3    -0.204101480978E+03    0.52862E-02   -0.27262E-02  7136   0.132E+00    0.780E-01
DAV:   4    -0.204098527049E+03    0.29539E-02   -0.72407E-03  5976   0.774E-01    0.554E-01
DAV:   5    -0.204097171027E+03    0.13560E-02   -0.25022E-03  4240   0.528E-01    0.413E-01
DAV:   6    -0.204096565477E+03    0.60555E-03   -0.17070E-03  3872   0.418E-01    0.303E-01
DAV:   7    -0.204096335394E+03    0.23008E-03   -0.10206E-03  3272   0.369E-01    0.223E-01
DAV:   8    -0.204096240133E+03    0.95261E-04   -0.54759E-04  2784   0.358E-01
   1 F= -.20409624E+03 E0= -.20409624E+03  d E =-.135022E-13  mag=    12.0000
```

These are its levels at every point that was run.

```
 spin component 1
 k-point     1 :       0.0000    0.0000    0.0000
  band No.  band energies     occupation
     87       3.0409      1.00000
     88       3.3346      1.00000
     89       6.8138      0.00000
     90       7.2741      0.00000
 k-point     2 :       0.3333    0.0000    0.0000
  band No.  band energies     occupation
     87       3.1516      1.00000
     88       3.2888      1.00000
     89       6.8434      0.00000
     90       7.2235      0.00000
 k-point     3 :       0.0000    0.5000    0.0000
  band No.  band energies     occupation
     87       3.0639      1.00000
     88       3.1959      1.00000
     89       6.8012      0.00000
     90       7.2075      0.00000
 k-point     4 :       0.3333    0.5000    0.0000
  band No.  band energies     occupation
     87       3.1488      1.00000
     88       3.2244      1.00000
     89       6.7724      0.00000
     90       7.3480      0.00000
 k-point     5 :       0.0000    0.0000    0.5000
  band No.  band energies     occupation
     87       3.0438      1.00000
     88       3.3050      1.00000
     89       7.0496      0.00000
     90       7.3279      0.00000
 k-point     6 :       0.3333    0.0000    0.5000
  band No.  band energies     occupation
     87       3.1234      1.00000
     88       3.3043      1.00000
     89       6.9258      0.00000
     90       7.2162      0.00000
 k-point     7 :       0.0000    0.5000    0.5000
  band No.  band energies     occupation
     87       3.0607      1.00000
     88       3.1581      1.00000
     89       7.1195      0.00000
     90       7.2484      0.00000
 k-point     8 :       0.3333    0.5000    0.5000
  band No.  band energies     occupation
     87       3.1596      1.00000
     88       3.2446      1.00000
     89       6.9289      0.00000
     90       7.2575      0.00000
 k-point     9 :      -0.2500    0.2500    0.0000
  band No.  band energies     occupation
     87       3.1347      1.00000
     88       3.2444      1.00000
     89       6.7797      0.00000
     90       7.2535      0.00000
 spin component 2
 k-point     1 :       0.0000    0.0000    0.0000
  band No.  band energies     occupation
     75       1.8837      1.00000
     76       2.0553      1.00000
     77       7.3599      0.00000
     78       7.7940      0.00000
 k-point     2 :       0.3333    0.0000    0.0000
  band No.  band energies     occupation
     75       1.9540      1.00000
     76       2.1049      1.00000
     77       7.3391      0.00000
     78       7.6149      0.00000
 k-point     3 :       0.0000    0.5000    0.0000
  band No.  band energies     occupation
     75       1.9227      1.00000
     76       2.0496      1.00000
     77       7.3453      0.00000
     78       7.6741      0.00000
 k-point     4 :       0.3333    0.5000    0.0000
  band No.  band energies     occupation
     75       1.8009      1.00000
     76       1.9401      1.00000
     77       7.3123      0.00000
     78       7.5646      0.00000
 k-point     5 :       0.0000    0.0000    0.5000
  band No.  band energies     occupation
     75       1.8597      1.00000
     76       2.0954      1.00000
     77       7.3023      0.00000
     78       7.6681      0.00000
 k-point     6 :       0.3333    0.0000    0.5000
  band No.  band energies     occupation
     75       1.9158      1.00000
     76       2.0706      1.00000
     77       7.2556      0.00000
     78       7.4594      0.00000
 k-point     7 :       0.0000    0.5000    0.5000
  band No.  band energies     occupation
     75       1.7551      1.00000
     76       2.0531      1.00000
     77       7.2652      0.00000
     78       7.6622      0.00000
 k-point     8 :       0.3333    0.5000    0.5000
  band No.  band energies     occupation
     75       1.7916      1.00000
     76       1.9253      1.00000
     77       7.2112      0.00000
     78       7.4456      0.00000
 k-point     9 :      -0.2500    0.2500    0.0000
  band No.  band energies     occupation
     75       1.8597      1.00000
     76       2.0446      1.00000
     77       7.3555      0.00000
     78       7.6068      0.00000
```

The valence top lies at Γ in spin 1 and the conduction bottom at (0.333, 0.5, 0) in spin 1, so the gap is 6.7724 − 3.3346 = 3.438 eV. Among these points the least direct gap is 3.479 eV, at Γ. At the same settings the hybrid thus changes the gap by +0.932 eV. Those settings, with no rVV10, a lower cutoff and fewer points, take the gap from r²SCAN+rVV10+U's 2.491 to 2.506 eV, which no error bar here covers. Against the gap of the spectrum's own bands, HSE06's lies 3.4378 − 2.4906 = 0.9472 eV higher. Moving all their empty levels up by that puts their least direct gap at 2.532 + 0.947 = 3.48 eV.

These are the gaps within each spin, from the levels of those two runs.

| Spin | r²SCAN+U (eV) | HSE06 (eV) | Change |
| --- | --- | --- | --- |
| 1 | 2.506 | 3.438 | +0.932 |
| 2 | 4.050 | 5.107 | +1.057 |

For an error bar both were run again on a 2×2×2 mesh. First r²SCAN+U, then HSE06:

```
 spin component 1
 k-point     1 :       0.0000    0.0000    0.0000
  band No.  band energies     occupation
     87       3.7441      1.00000
     88       3.9804      1.00000
     89       6.5223      0.00000
     90       6.9612      0.00000
 spin component 1
 k-point     4 :       0.5000    0.5000    0.0000
  band No.  band energies     occupation
     87       3.8484      1.00000
     88       3.9099      1.00000
     89       6.4845      0.00000
     90       7.0828      0.00000
```

```
 spin component 1
 k-point     1 :       0.0000    0.0000    0.0000
  band No.  band energies     occupation
     87       3.0403      1.00000
     88       3.3343      1.00000
     89       6.8145      0.00000
     90       7.2750      0.00000
 spin component 1
 k-point     4 :       0.5000    0.5000    0.0000
  band No.  band energies     occupation
     87       3.1783      1.00000
     88       3.2439      1.00000
     89       6.7744      0.00000
     90       7.3979      0.00000
```

Here the gaps are 6.4845 − 3.9804 = 2.504 eV and 6.7744 − 3.3343 = 3.440 eV, so the hybrid's change is +0.936 eV. HSE06's gaps on the two meshes differ by |3.4378 − 3.4401| = 0.0023 eV.

Heavy atoms' orbitals make up part of the band edges, but the run with spin–orbit coupling gave no result, because the electrons didn't settle.

#### Which transitions are allowed

A transition's oscillator strength along an axis is f = ΔE |r|² / (ħ²/2m), with r the dipole between its two states, read from VASP's file WAVEDER. It is added up over degenerate levels, for one spin. ħ²/2m is 3.810 eV Å². Here and below, physical constants are CODATA's. V1 is the highest filled band and C1 the lowest empty one. Here a transition counts as allowed if f reaches 0.05 along some axis, as forbidden if it stays under 0.001, and as weak in between. These are the lowest at the points of the further run, among those from at most the 11 highest filled bands to at most the 7 lowest empty ones, with r²SCAN+rVV10+U's own energies.

At Γ:

| ΔE (eV) | Spin | From | To | r² along x, y, z (Å²) | f along x | f along y | f along z | Kind |
| --- | --- | --- | --- | --- | --- | --- | --- | --- |
| 2.532 | 1 | V1 (Cr d 53% and O p 42%) | C1 (Cr d 64% and Se p 15%) | 0.0006, 0.0103, 0.0215 | 0.0004 | 0.0069 | 0.0143 | weak |
| 2.770 | 1 | V2 (Cr d 53% and O p 45%) | C1 (Cr d 64% and Se p 15%) | 0.0208, 0.0016, 0.0369 | 0.0151 | 0.0012 | 0.0268 | weak |
| 2.973 | 1 | V1 (Cr d 53% and O p 42%) | C2 (Cr d 63%, O p 14% and Se p 13%) | 0.0002, 0.0011, 0.0090 | 0.0001 | 0.0008 | 0.0070 | weak |
| 3.155 | 1 | V1 (Cr d 53% and O p 42%) | C3 (Cr d 65%, O p 13% and Se p 13%) | 0.0201, 0.0015, 0.0000 | 0.0166 | 0.0013 | 0.0000 | weak |
| 3.211 | 1 | V2 (Cr d 53% and O p 45%) | C2 (Cr d 63%, O p 14% and Se p 13%) | 0.0028, 0.0000, 0.0046 | 0.0024 | 0.0000 | 0.0039 | weak |
| 3.259 | 1 | V3 (Cr d 55% and O p 42%) | C1 (Cr d 64% and Se p 15%) | 0.0205, 0.0093, 0.0000 | 0.0175 | 0.0080 | 0.0000 | weak |
| 3.263 | 1 | V1 (Cr d 53% and O p 42%) | C4 (Cr d 73% and O p 12%) | 0.0017, 0.0072, 0.0003 | 0.0015 | 0.0062 | 0.0002 | weak |
| 3.375 | 1 | V1 (Cr d 53% and O p 42%) | C5 (Cr d 43%, O p 23% and Se p 21%) | 0.0166, 0.0007, 0.0078 | 0.0147 | 0.0007 | 0.0069 | weak |
| 3.379 | 1 | V4 (Cr d 54% and O p 41%) | C1 (Cr d 64% and Se p 15%) | 0.0236, 0.0018, 0.0139 | 0.0209 | 0.0016 | 0.0123 | weak |
| 3.393 | 1 | V2 (Cr d 53% and O p 45%) | C3 (Cr d 65%, O p 13% and Se p 13%) | 0.0008, 0.0033, 0.0074 | 0.0007 | 0.0029 | 0.0066 | weak |
| 3.501 | 1 | V2 (Cr d 53% and O p 45%) | C4 (Cr d 73% and O p 12%) | 0.0187, 0.0022, 0.0045 | 0.0172 | 0.0020 | 0.0042 | weak |
| 3.506 | 1 | V5 (Cr d 51% and O p 44%) | C1 (Cr d 64% and Se p 15%) | 0.0027, 0.0021, 0.0004 | 0.0025 | 0.0019 | 0.0004 | weak |

At (-0.25, 0.25, 0):

| ΔE (eV) | Spin | From | To | r² along x, y, z (Å²) | f along x | f along y | f along z | Kind |
| --- | --- | --- | --- | --- | --- | --- | --- | --- |
| 2.580 | 1 | V1 (Cr d 53% and O p 42%) | C1 (Cr d 64% and Se p 15%) | 0.0068, 0.0012, 0.0386 | 0.0046 | 0.0008 | 0.0261 | weak |
| 2.666 | 1 | V2 (Cr d 52% and O p 46%) | C1 (Cr d 64% and Se p 15%) | 0.0023, 0.0115, 0.0485 | 0.0016 | 0.0080 | 0.0340 | weak |
| 3.025 | 1 | V1 (Cr d 53% and O p 42%) | C2 (Cr d 59%, O p 15% and Se p 15%) | 0.0005, 0.0054, 0.0067 | 0.0004 | 0.0043 | 0.0053 | weak |
| 3.111 | 1 | V2 (Cr d 52% and O p 46%) | C2 (Cr d 59%, O p 15% and Se p 15%) | 0.0052, 0.0099, 0.0069 | 0.0043 | 0.0081 | 0.0056 | weak |
| 3.168 | 1 | V3 (Cr d 51% and O p 46%) | C1 (Cr d 64% and Se p 15%) | 0.0003, 0.0126, 0.0201 | 0.0003 | 0.0105 | 0.0168 | weak |
| 3.226 | 1 | V1 (Cr d 53% and O p 42%) | C3 (Cr d 69% and O p 12%) | 0.0048, 0.0202, 0.0085 | 0.0041 | 0.0171 | 0.0072 | weak |
| 3.311 | 1 | V2 (Cr d 52% and O p 46%) | C3 (Cr d 69% and O p 12%) | 0.0141, 0.0082, 0.0018 | 0.0122 | 0.0071 | 0.0016 | weak |
| 3.326 | 1 | V4 (Cr d 51% and O p 45%) | C1 (Cr d 64% and Se p 15%) | 0.0366, 0.0001, 0.0050 | 0.0319 | 0.0001 | 0.0043 | weak |
| 3.382 | 1 | V5 (Cr d 58% and O p 38%) | C1 (Cr d 64% and Se p 15%) | 0.0041, 0.0199, 0.0442 | 0.0036 | 0.0176 | 0.0392 | weak |
| 3.463 | 1 | V1 (Cr d 53% and O p 42%) | C4 (Cr d 64%, O p 16% and Se p 11%) | 0.0149, 0.0039, 0.0030 | 0.0136 | 0.0036 | 0.0027 | weak |
| 3.534 | 1 | V6 (Cr d 60% and O p 35%) | C1 (Cr d 64% and Se p 15%) | 0.0317, 0.0036, 0.0409 | 0.0294 | 0.0034 | 0.0379 | weak |
| 3.549 | 1 | V2 (Cr d 52% and O p 46%) | C4 (Cr d 64%, O p 16% and Se p 11%) | 0.0009, 0.0010, 0.0159 | 0.0008 | 0.0009 | 0.0148 | weak |

The lowest transition, at Γ, goes from Cr d 53% and O p 42% to Cr d 64% and Se p 15%. It is weak, with f = 0.014 along z. None of the transitions listed is allowed.

#### The spectrum

These are rows of VASP's imaginary part, every 0.1 eV and then every 0.5, on the 5×4×3 mesh, from just under the gap, before any shift.

```
  frequency dependent IMAGINARY DIELECTRIC FUNCTION (independent particle, no local field effects) density-density
     E(ev)      X         Y         Z        XY        YZ        ZX
    2.300000    0.000000    0.000000    0.000000    0.000000    0.000000    0.000000
    2.400000    0.000000    0.000000    0.000000    0.000000    0.000000    0.000000
    2.500000    0.000000    0.000000    0.000000    0.000000    0.000000    0.000000
    2.600000    0.115289    0.046604    0.610134    0.010348   -0.014766    0.098061
    2.700000    0.083823    0.101515    0.421737    0.004478    0.056590    0.056348
    2.800000    0.054726    0.058337    0.224798    0.012217    0.047834    0.065199
    2.900000    0.023855    0.023170    0.122256    0.007253    0.033977    0.035258
    3.000000    0.119940    0.127871    0.438508   -0.032831   -0.135248    0.139197
    3.100000    0.196578    0.277620    0.248711    0.023492   -0.050841    0.054850
    3.200000    0.159035    0.199703    0.404460   -0.039873    0.068279   -0.046617
    3.300000    0.394610    0.386616    0.599729   -0.018521    0.013837   -0.116438
    3.400000    0.364185    0.202472    0.572436   -0.049005    0.087115   -0.201811
    3.500000    0.354766    0.331944    0.913359    0.005015    0.243787   -0.095592
    3.600000    0.408622    0.273205    0.781059    0.068810    0.165032    0.032020
    3.700000    0.783122    0.472865    0.950340    0.027748    0.226468    0.149187
    3.800000    0.677888    0.598500    1.209401   -0.057946    0.208227   -0.088633
    3.900000    0.747308    0.659882    1.447173    0.020179    0.183474    0.161961
    4.000000    0.791490    0.684773    1.261457   -0.006339    0.155960   -0.095523
    4.100000    0.771323    0.757984    1.380212   -0.041733    0.147038   -0.062600
    4.200000    1.045827    0.897141    1.725632   -0.172785    0.192745   -0.054444
    4.300000    1.116719    1.057041    2.279917   -0.173394   -0.007705    0.026930
    4.400000    1.124189    1.353035    2.517568   -0.026144   -0.051615    0.077958
    4.500000    1.228903    1.580910    2.237866   -0.014467   -0.245920    0.115863
    4.600000    1.341315    1.908566    2.477578    0.060740   -0.126619    0.061150
    4.700000    1.501920    2.564027    3.501160    0.131690    0.262387   -0.023441
    4.800000    1.487495    2.245088    3.226704    0.189942   -0.301187   -0.119083
    4.900000    1.718364    2.675820    3.166419    0.244743   -0.257664    0.067054
    5.000000    2.183409    2.631482    3.861189    0.364460   -0.322894    0.154767
    5.100000    2.281612    3.013675    4.088052    0.456824   -0.242611    0.136704
    5.200000    2.800123    3.292928    4.170561    0.087850   -0.251973    0.166103
    5.300000    2.894075    3.575306    3.822927    0.342676    0.113372    0.140609
    5.400000    3.173059    3.686316    3.901720    0.490541    0.035212    0.021467
    5.500000    3.889135    4.267525    4.194045    0.448251   -0.081032   -0.329730
    5.600000    4.078616    4.750998    4.429735    0.359435    0.096295   -0.139347
    5.700000    4.273056    5.931317    4.873397    0.373079    0.079172    0.031158
    5.800000    4.672537    5.540936    4.919421    0.171466    0.034010   -0.224242
    5.900000    4.471316    5.989660    4.625837    0.400253    0.014180   -0.135991
    6.000000    4.873436    6.278597    5.240344    0.625724   -0.099895   -0.057421
    6.100000    4.978168    5.609761    5.010580    0.588816    0.121561   -0.110664
    6.200000    5.262613    5.662995    5.309403    0.685056    0.332837   -0.153644
    6.300000    5.472108    5.964307    6.025405    0.474690    0.423143   -0.274285
    6.400000    5.132930    5.948058    5.753145    0.245534    0.710070   -0.256392
    6.500000    5.144627    5.604604    5.638117    0.423257    0.189930   -0.124882
    6.600000    4.747240    5.937144    5.693947    0.569443    0.097915   -0.280814
    6.700000    4.841932    5.557179    5.953547    0.218537    0.237703   -0.079489
    6.800000    4.462909    5.156217    5.393283    0.257092   -0.058105    0.014481
    6.900000    4.892025    5.390878    5.452598    0.280854    0.052788   -0.157492
    7.000000    5.118270    5.431915    5.415224    0.252897    0.165407    0.074159
    7.100000    4.819512    5.361718    5.305120    0.213316    0.214756   -0.284623
    7.200000    4.576083    5.220587    5.420927    0.435969    0.208417   -0.116545
    7.300000    4.577664    5.430463    5.212209    0.506738    0.169096   -0.320584
    7.400000    4.649759    5.302277    4.968719    0.316916   -0.000013   -0.183954
    7.500000    4.809322    5.191972    5.332087    0.393706    0.128287   -0.459570
    7.600000    4.535986    4.936029    5.113845    0.418301    0.036712   -0.364950
    7.700000    4.393192    4.363731    4.741160    0.549020    0.194603   -0.423109
    7.800000    4.101898    4.344562    4.131659    0.603144    0.149667   -0.255385
    7.900000    4.249766    4.506254    4.299799    0.667013    0.088387   -0.187911
    8.000000    4.244478    4.011123    4.352777    0.794044    0.272646   -0.033934
    8.100000    3.768891    3.943640    4.212627    0.479837    0.175818   -0.116401
    8.200000    3.498764    3.554364    3.699044    0.467119    0.053258   -0.179659
    8.300000    3.382613    3.478896    3.584703    0.523602    0.032024   -0.130462
    8.400000    3.819879    3.542194    3.750529    0.629330    0.155550   -0.179079
    8.500000    3.788493    3.274393    3.375894    0.415081    0.166025   -0.066179
    8.600000    3.794535    3.368518    3.959160    0.461045    0.127914   -0.164170
    8.700000    3.239209    2.951718    3.130181    0.302470    0.117183   -0.171334
    8.800000    3.173027    2.600657    3.103399    0.280116    0.111051   -0.264028
    8.900000    3.153244    2.576433    3.364055    0.371897   -0.054086   -0.116272
    9.000000    3.178638    2.472901    3.183624    0.359189   -0.009018   -0.268784
    9.100000    3.021192    2.271917    3.185044    0.294791   -0.104337   -0.064511
    9.200000    3.318379    2.270317    3.262522    0.290939   -0.011449   -0.161067
    9.300000    3.120302    2.175198    3.028939    0.288861   -0.072830   -0.109284
    9.400000    2.922188    2.088928    2.932289    0.366306   -0.096007   -0.354319
    9.500000    3.174471    2.199078    3.325804    0.269259   -0.024085   -0.379145
    9.600000    2.855332    2.332097    3.074090    0.158208   -0.071558   -0.163431
    9.700000    2.951229    2.524279    3.357143    0.158615   -0.099809   -0.331438
    9.800000    2.594279    2.705399    3.215327    0.114154    0.104286   -0.262601
    9.900000    2.660778    2.733398    3.000731    0.079993    0.126379   -0.151460
   10.000000    2.555112    2.435730    2.514670    0.070351   -0.069444   -0.189795
   10.100000    2.761653    2.890233    3.013641   -0.093775   -0.256838   -0.088933
   10.200000    2.640813    2.230187    2.564152    0.022188   -0.345016   -0.020718
   10.300000    2.538371    2.365456    2.581668    0.068794   -0.181696   -0.043987
   10.400000    2.557736    2.450125    2.765239   -0.205950   -0.117245   -0.038386
   10.500000    2.676133    2.809459    2.948828    0.014514   -0.039889   -0.014752
   10.600000    2.481395    2.534262    2.257807   -0.153464   -0.093551   -0.037043
   10.700000    2.454305    3.322557    2.329355   -0.050320    0.318447    0.060238
   10.800000    2.412202    2.578973    2.335186   -0.082715    0.012217   -0.123893
   10.900000    2.424744    2.445607    2.499634   -0.322178   -0.397982    0.112839
   11.000000    2.436526    2.436423    2.585408   -0.072760   -0.306930    0.082612
   11.100000    2.269883    2.251015    2.384460    0.052557   -0.079259   -0.002171
   11.200000    2.428395    2.366608    2.379616   -0.160918   -0.040961    0.021523
   11.300000    2.365636    2.326337    2.437514   -0.207036   -0.320595    0.115917
   11.400000    2.310626    2.346453    2.377025   -0.185444   -0.293212   -0.035045
   11.500000    2.056634    2.064330    1.934645   -0.276883   -0.114938    0.024643
   11.600000    1.814544    1.987888    1.833008   -0.265342   -0.102079    0.047546
   11.700000    1.980375    1.954328    1.890700   -0.219115   -0.074435    0.156418
   11.800000    2.018961    2.063896    1.884275   -0.205660   -0.111405    0.161001
   11.900000    1.988743    2.038556    1.726649   -0.132413   -0.078005    0.057343
   12.000000    2.116260    2.109793    1.781422   -0.218720   -0.062926    0.146950
   12.100000    2.104138    2.000749    1.758855   -0.255072   -0.114501    0.064426
   12.200000    1.987882    1.909852    1.563677   -0.145573   -0.199862    0.105488
   12.300000    2.126373    1.894732    1.698778   -0.184853   -0.189353    0.088303
   12.400000    2.053244    1.915983    1.768074   -0.151178   -0.184821    0.059180
   12.500000    1.999127    2.002492    1.671246   -0.131126   -0.256491    0.084641
   13.000000    2.087476    1.831055    1.557011    0.038457   -0.020544    0.080692
   13.500000    1.704466    2.002251    1.627348    0.115170    0.145202    0.129254
   14.000000    1.555776    1.823428    1.725795    0.109000    0.024064    0.005776
   14.500000    1.592144    1.490548    1.814154   -0.124660    0.092984   -0.003268
   15.000000    1.799238    1.488998    1.766930   -0.030696    0.175263   -0.042544
   15.500000    1.785862    1.533898    1.639226   -0.100739    0.045665   -0.009090
   16.000000    1.918946    1.753613    1.746790   -0.110856    0.125529    0.027680
   16.500000    2.014612    1.774964    1.866196   -0.030450    0.209533   -0.091826
   17.000000    1.842651    1.897613    1.855015   -0.014146    0.110832   -0.059225
   17.500000    1.863285    1.881704    1.742829    0.046582   -0.035172   -0.026741
   18.000000    1.822026    1.726984    1.808665    0.025431   -0.061841   -0.039400
   18.500000    1.719726    1.670092    1.703387    0.030884   -0.034409   -0.037650
   19.000000    1.616801    1.506080    1.615067   -0.017416   -0.053784    0.052774
   19.500000    1.463571    1.419622    1.515898   -0.006715   -0.081559    0.063280
   20.000000    1.318174    1.375904    1.373081   -0.010215   -0.115274   -0.004811
   20.500000    1.253404    1.379569    1.335728   -0.035181   -0.056589   -0.000340
   21.000000    1.275335    1.282119    1.195687   -0.052150   -0.060696    0.011295
   21.500000    1.169968    1.163637    1.140716   -0.044386   -0.032532    0.012348
   22.000000    1.021595    1.023401    1.008635   -0.050598   -0.005542    0.018185
   22.500000    1.012814    0.996052    0.962653   -0.024462    0.035425    0.023370
   23.000000    0.951811    0.914730    0.890315   -0.054835    0.026202    0.030772
   23.500000    0.892570    0.939953    0.828145   -0.051011    0.012485    0.049089
   24.000000    0.785240    0.782180    0.690823    0.017675    0.041904    0.043841
```

Every transition under 30 eV was moved up by the 0.947 eV that brings the gap to HSE06's, with its dipole kept, and ε₁ was found again. That takes the mean static permittivity from 4.32 to 3.97, with principal values from 3.71 to 4.16.

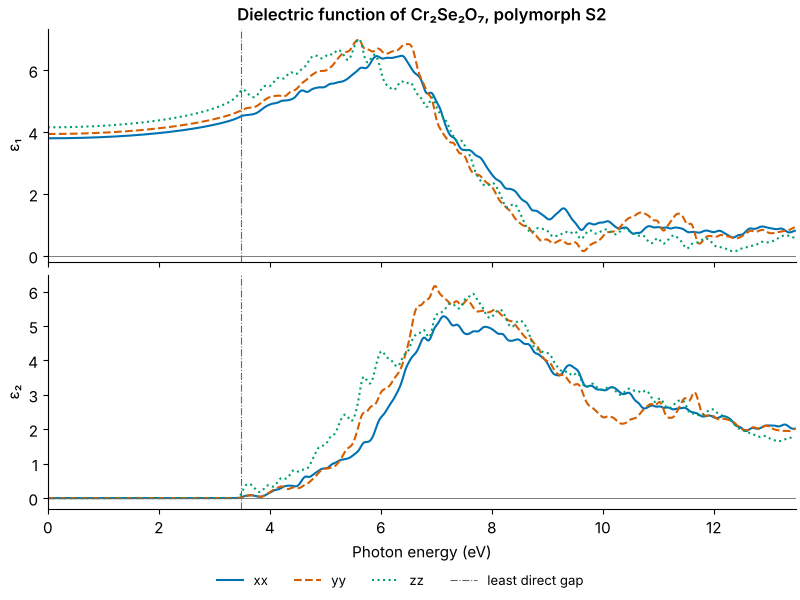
The real (top) and imaginary (bottom) diagonal parts of the dielectric tensor from independent transitions in r²SCAN+rVV10+U, moved up by 0.95 eV to HSE06's gap, smoothed by 0.05 eV.

The table gives the tensor that results, in the axes above, each value as a mean over 0.02 eV. The complex index is n + ik = √ε, the absorption coefficient is α = 4πk/λ, and the reflectance face on is |(√ε − 1)/(√ε + 1)|². In the table n, k and α are those of the mean of the tensor's diagonal, and R is the mean over its three principal polarisations.

| Energy (eV) | ε₁ xx | ε₁ yy | ε₁ zz | ε₁ xy | ε₁ xz | ε₁ yz | ε₂ xx | ε₂ yy | ε₂ zz | ε₂ xy | ε₂ xz | ε₂ yz | n | k | α (1/µm) | R (%) |
| --- | --- | --- | --- | --- | --- | --- | --- | --- | --- | --- | --- | --- | --- | --- | --- | --- |
| 0.0 | 3.80 | 3.94 | 4.16 | 0.13 | -0.05 | 0.03 | 0.00 | 0.00 | 0.00 | 0.00 | 0.00 | 0.00 | 1.991 | 0.000 | 0.00 | 11.0 |
| 0.5 | 3.81 | 3.95 | 4.17 | 0.14 | -0.05 | 0.03 | 0.00 | 0.00 | 0.00 | 0.00 | 0.00 | 0.00 | 1.994 | 0.000 | 0.00 | 11.0 |
| 1.0 | 3.84 | 3.98 | 4.21 | 0.14 | -0.05 | 0.03 | 0.00 | 0.00 | 0.00 | 0.00 | 0.00 | 0.00 | 2.003 | 0.000 | 0.00 | 11.1 |
| 1.5 | 3.89 | 4.04 | 4.28 | 0.14 | -0.05 | 0.03 | 0.00 | 0.00 | 0.00 | 0.00 | 0.00 | 0.00 | 2.017 | 0.000 | 0.00 | 11.4 |
| 2.0 | 3.97 | 4.12 | 4.38 | 0.15 | -0.05 | 0.04 | 0.00 | 0.00 | 0.00 | 0.00 | 0.00 | 0.00 | 2.039 | 0.000 | 0.00 | 11.7 |
| 2.5 | 4.08 | 4.25 | 4.53 | 0.15 | -0.05 | 0.04 | 0.00 | 0.00 | 0.00 | 0.00 | 0.00 | 0.00 | 2.070 | 0.000 | 0.00 | 12.1 |
| 2.6 | 4.11 | 4.28 | 4.57 | 0.15 | -0.05 | 0.04 | 0.00 | 0.00 | 0.00 | 0.00 | 0.00 | 0.00 | 2.078 | 0.000 | 0.00 | 12.3 |
| 2.7 | 4.14 | 4.31 | 4.62 | 0.16 | -0.05 | 0.04 | 0.00 | 0.00 | 0.00 | 0.00 | 0.00 | 0.00 | 2.087 | 0.000 | 0.00 | 12.4 |
| 2.8 | 4.17 | 4.34 | 4.66 | 0.16 | -0.05 | 0.04 | 0.00 | 0.00 | 0.00 | 0.00 | 0.00 | 0.00 | 2.096 | 0.000 | 0.00 | 12.5 |
| 2.9 | 4.20 | 4.38 | 4.71 | 0.16 | -0.05 | 0.04 | 0.00 | 0.00 | 0.00 | 0.00 | 0.00 | 0.00 | 2.105 | 0.000 | 0.00 | 12.7 |
| 3.0 | 4.24 | 4.42 | 4.77 | 0.16 | -0.05 | 0.05 | 0.00 | 0.00 | 0.00 | 0.00 | 0.00 | 0.00 | 2.116 | 0.000 | 0.00 | 12.8 |
| 3.1 | 4.28 | 4.47 | 4.84 | 0.16 | -0.04 | 0.05 | 0.00 | 0.00 | 0.00 | 0.00 | 0.00 | 0.00 | 2.128 | 0.000 | 0.00 | 13.0 |
| 3.2 | 4.33 | 4.51 | 4.91 | 0.17 | -0.04 | 0.05 | 0.00 | 0.00 | 0.00 | 0.00 | 0.00 | 0.00 | 2.141 | 0.000 | 0.00 | 13.2 |
| 3.3 | 4.38 | 4.57 | 5.01 | 0.17 | -0.04 | 0.05 | 0.00 | 0.00 | 0.00 | 0.00 | 0.00 | 0.00 | 2.157 | 0.000 | 0.00 | 13.4 |
| 3.4 | 4.44 | 4.63 | 5.13 | 0.17 | -0.03 | 0.06 | 0.00 | 0.00 | 0.00 | 0.00 | 0.00 | 0.00 | 2.176 | 0.000 | 0.00 | 13.7 |
| 3.5 | 4.55 | 4.72 | 5.49 | 0.18 | 0.02 | 0.06 | 0.01 | 0.00 | 0.04 | 0.00 | 0.01 | 0.00 | 2.218 | 0.004 | 0.13 | 14.3 |
| 3.6 | 4.55 | 4.80 | 5.23 | 0.18 | -0.04 | 0.11 | 0.08 | 0.07 | 0.40 | 0.00 | 0.07 | 0.01 | 2.205 | 0.041 | 1.50 | 14.1 |
| 3.7 | 4.57 | 4.78 | 5.06 | 0.18 | -0.06 | 0.04 | 0.09 | 0.09 | 0.36 | 0.01 | 0.09 | 0.06 | 2.192 | 0.040 | 1.51 | 14.0 |
| 3.8 | 4.65 | 4.88 | 5.24 | 0.17 | -0.08 | 0.01 | 0.03 | 0.03 | 0.15 | 0.01 | 0.05 | 0.04 | 2.219 | 0.017 | 0.64 | 14.3 |
| 3.9 | 4.81 | 5.05 | 5.57 | 0.16 | -0.04 | -0.05 | 0.06 | 0.07 | 0.30 | -0.04 | 0.10 | -0.11 | 2.268 | 0.032 | 1.25 | 15.0 |
| 4.0 | 4.88 | 5.14 | 5.39 | 0.22 | -0.20 | 0.12 | 0.16 | 0.16 | 0.41 | -0.01 | 0.13 | -0.08 | 2.267 | 0.053 | 2.17 | 15.0 |
| 4.1 | 4.91 | 5.14 | 5.70 | 0.16 | -0.23 | 0.22 | 0.33 | 0.34 | 0.40 | -0.03 | 0.03 | -0.13 | 2.292 | 0.078 | 3.22 | 15.4 |
| 4.2 | 5.04 | 5.21 | 5.74 | 0.19 | -0.16 | 0.18 | 0.30 | 0.42 | 0.71 | -0.04 | -0.13 | 0.08 | 2.311 | 0.102 | 4.36 | 15.7 |
| 4.3 | 5.02 | 5.16 | 5.81 | 0.22 | -0.15 | 0.19 | 0.36 | 0.23 | 0.50 | -0.02 | -0.15 | 0.06 | 2.310 | 0.079 | 3.45 | 15.7 |
| 4.4 | 5.07 | 5.36 | 6.03 | 0.27 | 0.00 | 0.20 | 0.37 | 0.35 | 0.87 | 0.00 | -0.14 | 0.22 | 2.345 | 0.113 | 5.05 | 16.2 |
| 4.5 | 5.23 | 5.41 | 5.88 | 0.28 | 0.07 | 0.06 | 0.29 | 0.26 | 0.69 | 0.04 | -0.05 | 0.14 | 2.348 | 0.088 | 4.03 | 16.3 |
| 4.6 | 5.42 | 5.65 | 6.15 | 0.20 | 0.02 | 0.08 | 0.60 | 0.36 | 0.87 | 0.04 | 0.06 | 0.21 | 2.400 | 0.127 | 5.94 | 17.1 |
| 4.7 | 5.25 | 5.76 | 6.34 | 0.18 | -0.14 | -0.01 | 0.50 | 0.36 | 0.73 | -0.02 | -0.02 | 0.11 | 2.407 | 0.110 | 5.22 | 17.1 |
| 4.8 | 5.41 | 5.85 | 6.42 | 0.26 | 0.04 | -0.01 | 0.71 | 0.54 | 1.12 | 0.01 | 0.04 | 0.05 | 2.432 | 0.163 | 7.91 | 17.6 |
| 4.9 | 5.50 | 5.97 | 6.34 | 0.21 | -0.23 | -0.01 | 0.86 | 0.82 | 1.60 | 0.04 | 0.04 | 0.36 | 2.447 | 0.224 | 11.11 | 18.0 |
| 5.0 | 5.36 | 5.91 | 6.32 | 0.25 | -0.10 | -0.05 | 0.93 | 0.99 | 1.72 | -0.11 | -0.15 | 0.05 | 2.434 | 0.249 | 12.63 | 17.9 |
| 5.1 | 5.61 | 6.13 | 6.58 | 0.23 | -0.02 | -0.08 | 0.99 | 0.92 | 2.04 | -0.07 | -0.07 | 0.12 | 2.485 | 0.265 | 13.69 | 18.6 |
| 5.2 | 5.61 | 6.37 | 6.83 | 0.32 | 0.05 | -0.19 | 1.01 | 0.95 | 1.84 | -0.14 | -0.11 | 0.05 | 2.517 | 0.252 | 13.26 | 19.0 |
| 5.3 | 5.56 | 6.56 | 6.56 | 0.48 | 0.05 | -0.21 | 1.07 | 1.14 | 2.26 | -0.05 | 0.01 | 0.05 | 2.513 | 0.296 | 15.92 | 19.1 |
| 5.4 | 5.68 | 6.57 | 6.17 | 0.46 | 0.00 | -0.20 | 1.10 | 1.48 | 2.43 | 0.08 | 0.15 | -0.01 | 2.500 | 0.334 | 18.29 | 19.1 |
| 5.5 | 5.87 | 6.82 | 6.79 | 0.50 | -0.13 | 0.00 | 1.22 | 1.46 | 2.12 | 0.02 | 0.05 | -0.15 | 2.567 | 0.312 | 17.38 | 19.9 |
| 5.6 | 5.95 | 7.02 | 7.02 | 0.59 | -0.14 | 0.17 | 1.22 | 1.89 | 2.54 | 0.01 | 0.03 | 0.00 | 2.606 | 0.361 | 20.48 | 20.6 |
| 5.7 | 5.93 | 6.40 | 6.03 | 0.51 | -0.20 | -0.45 | 1.74 | 2.53 | 3.69 | 0.31 | 0.14 | 0.00 | 2.529 | 0.524 | 30.28 | 20.6 |
| 5.8 | 6.11 | 6.75 | 6.10 | 0.50 | -0.01 | -0.22 | 1.64 | 2.74 | 3.24 | 0.31 | 0.03 | -0.06 | 2.563 | 0.495 | 29.13 | 20.8 |
| 5.9 | 6.54 | 6.69 | 6.62 | 0.52 | 0.03 | -0.07 | 1.95 | 2.65 | 3.90 | 0.38 | 0.13 | -0.26 | 2.628 | 0.539 | 32.24 | 21.9 |
| 6.0 | 6.34 | 6.68 | 6.11 | 0.42 | -0.11 | 0.10 | 2.43 | 3.24 | 4.55 | 0.46 | 0.19 | -0.29 | 2.608 | 0.653 | 39.70 | 22.5 |
| 6.1 | 6.42 | 6.49 | 5.55 | 0.14 | -0.20 | 0.31 | 2.50 | 3.12 | 3.92 | 0.23 | 0.19 | -0.34 | 2.558 | 0.622 | 38.45 | 21.8 |
| 6.2 | 6.36 | 6.69 | 5.39 | 0.50 | -0.23 | 0.51 | 2.77 | 3.28 | 3.96 | 0.24 | 0.11 | 0.03 | 2.563 | 0.652 | 40.95 | 22.0 |
| 6.3 | 6.42 | 6.63 | 5.43 | 0.50 | -0.43 | 0.18 | 3.12 | 3.56 | 3.62 | 0.33 | 0.04 | 0.09 | 2.570 | 0.668 | 42.63 | 22.1 |
| 6.4 | 6.52 | 6.86 | 5.61 | 0.31 | -0.48 | 0.10 | 3.47 | 3.88 | 4.26 | 0.52 | -0.37 | -0.09 | 2.622 | 0.738 | 47.87 | 23.2 |
| 6.5 | 6.12 | 6.80 | 5.55 | 0.24 | -0.07 | 0.29 | 3.78 | 4.30 | 4.05 | 0.21 | -0.18 | 0.00 | 2.600 | 0.778 | 51.26 | 23.3 |
| 6.6 | 5.72 | 6.55 | 5.19 | 0.18 | -0.12 | 0.27 | 4.13 | 5.36 | 4.78 | 0.55 | 0.06 | 0.17 | 2.582 | 0.921 | 61.64 | 24.5 |
| 6.7 | 5.72 | 5.61 | 5.10 | 0.14 | -0.32 | 0.10 | 4.30 | 5.41 | 4.63 | 0.23 | -0.05 | 0.32 | 2.525 | 0.946 | 64.26 | 24.2 |
| 6.8 | 5.02 | 5.47 | 4.76 | 0.36 | -0.15 | 0.06 | 4.74 | 5.76 | 5.06 | 0.40 | -0.19 | 0.09 | 2.484 | 1.044 | 71.93 | 24.8 |
| 6.9 | 5.45 | 5.36 | 5.27 | 0.48 | -0.15 | 0.10 | 4.48 | 5.56 | 4.28 | 0.47 | -0.13 | -0.09 | 2.504 | 0.954 | 66.69 | 24.0 |
| 7.0 | 4.82 | 4.09 | 4.45 | 0.17 | -0.25 | 0.37 | 5.06 | 6.39 | 5.51 | 0.54 | 0.11 | -0.04 | 2.413 | 1.171 | 83.11 | 25.9 |
| 7.1 | 4.62 | 4.04 | 4.50 | 0.18 | -0.21 | 0.39 | 5.43 | 6.06 | 5.55 | 0.81 | -0.14 | 0.12 | 2.405 | 1.181 | 85.00 | 25.9 |
| 7.2 | 4.15 | 3.90 | 4.48 | -0.09 | -0.35 | 0.34 | 5.27 | 5.78 | 5.66 | 0.49 | -0.27 | 0.44 | 2.360 | 1.180 | 86.13 | 25.5 |
| 7.3 | 3.98 | 3.98 | 4.00 | -0.10 | -0.07 | 0.21 | 4.79 | 5.29 | 5.44 | 0.24 | -0.31 | 0.65 | 2.293 | 1.128 | 83.49 | 24.2 |
| 7.4 | 3.55 | 3.14 | 3.56 | 0.15 | 0.02 | -0.36 | 5.06 | 5.72 | 5.31 | 0.32 | -0.13 | 0.39 | 2.211 | 1.213 | 90.97 | 25.0 |
| 7.5 | 3.51 | 3.45 | 3.79 | 0.15 | -0.11 | -0.12 | 4.72 | 5.63 | 5.94 | 0.55 | -0.16 | 0.33 | 2.246 | 1.208 | 91.85 | 25.0 |
| 7.6 | 3.50 | 2.78 | 3.50 | -0.18 | 0.03 | -0.10 | 4.76 | 5.73 | 5.84 | 0.29 | -0.10 | 0.10 | 2.191 | 1.242 | 95.64 | 25.3 |
| 7.7 | 3.31 | 2.59 | 2.70 | 0.05 | -0.04 | -0.15 | 5.02 | 5.51 | 6.02 | 0.44 | -0.13 | 0.20 | 2.132 | 1.294 | 100.99 | 25.7 |
| 7.8 | 3.20 | 2.51 | 2.47 | -0.03 | -0.16 | -0.03 | 5.07 | 5.55 | 5.86 | 0.29 | -0.17 | -0.19 | 2.105 | 1.305 | 103.13 | 25.8 |
| 7.9 | 2.80 | 2.24 | 2.24 | -0.04 | -0.11 | 0.08 | 4.91 | 5.42 | 5.25 | 0.25 | -0.01 | 0.04 | 2.020 | 1.286 | 102.97 | 25.0 |
| 8.0 | 2.61 | 2.34 | 2.47 | 0.08 | -0.36 | 0.08 | 4.88 | 5.45 | 5.14 | 0.31 | -0.07 | 0.23 | 2.024 | 1.274 | 103.26 | 24.8 |
| 8.1 | 2.36 | 1.90 | 2.15 | 0.21 | -0.17 | -0.06 | 4.80 | 5.61 | 5.52 | 0.35 | -0.31 | 0.49 | 1.982 | 1.339 | 109.96 | 25.7 |
| 8.2 | 2.26 | 1.74 | 1.74 | 0.10 | -0.18 | -0.14 | 4.92 | 5.23 | 5.52 | 0.46 | -0.42 | 0.24 | 1.933 | 1.351 | 112.29 | 25.8 |
| 8.3 | 2.21 | 1.52 | 1.46 | -0.01 | -0.05 | -0.14 | 4.53 | 5.02 | 5.02 | 0.41 | -0.23 | -0.05 | 1.856 | 1.309 | 110.08 | 24.8 |
| 8.4 | 2.11 | 1.17 | 1.74 | 0.12 | -0.26 | -0.01 | 4.50 | 5.09 | 4.91 | 0.37 | -0.32 | 0.09 | 1.843 | 1.312 | 111.68 | 24.8 |
| 8.5 | 1.90 | 1.11 | 1.41 | 0.15 | -0.02 | -0.11 | 4.57 | 4.76 | 5.10 | 0.42 | -0.49 | 0.07 | 1.804 | 1.333 | 114.86 | 25.1 |
| 8.6 | 1.79 | 0.91 | 0.94 | 0.19 | 0.02 | 0.02 | 4.46 | 4.68 | 5.13 | 0.53 | -0.38 | 0.11 | 1.749 | 1.359 | 118.48 | 25.6 |
| 8.7 | 1.45 | 0.75 | 0.63 | 0.05 | 0.18 | -0.06 | 4.59 | 4.90 | 4.80 | 0.74 | -0.37 | 0.16 | 1.703 | 1.399 | 123.36 | 26.3 |
| 8.8 | 1.64 | 0.81 | 1.02 | 0.03 | 0.15 | -0.14 | 4.26 | 4.49 | 4.41 | 0.64 | -0.30 | 0.09 | 1.688 | 1.299 | 115.90 | 24.2 |
| 8.9 | 1.38 | 0.44 | 0.85 | -0.05 | 0.18 | 0.01 | 4.04 | 4.05 | 4.18 | 0.71 | -0.06 | 0.13 | 1.593 | 1.284 | 115.80 | 23.8 |
| 9.0 | 1.18 | 0.59 | 0.85 | -0.32 | -0.03 | -0.16 | 4.02 | 4.04 | 4.27 | 0.59 | -0.09 | 0.30 | 1.593 | 1.291 | 117.75 | 24.0 |
| 9.1 | 1.19 | 0.26 | 0.46 | -0.24 | 0.00 | -0.21 | 3.56 | 3.74 | 4.04 | 0.49 | -0.17 | 0.13 | 1.495 | 1.264 | 116.60 | 23.6 |
| 9.2 | 1.31 | 0.43 | 0.67 | -0.18 | 0.08 | -0.17 | 3.63 | 3.58 | 3.87 | 0.53 | -0.19 | 0.08 | 1.514 | 1.220 | 113.76 | 22.4 |
| 9.3 | 1.63 | 0.50 | 0.84 | -0.22 | 0.06 | -0.06 | 3.79 | 3.66 | 3.58 | 0.67 | -0.15 | 0.12 | 1.549 | 1.187 | 111.86 | 21.6 |
| 9.4 | 1.34 | 0.37 | 0.64 | -0.44 | 0.10 | -0.08 | 3.96 | 3.33 | 3.69 | 0.55 | -0.13 | 0.09 | 1.505 | 1.216 | 115.83 | 22.4 |
| 9.5 | 1.12 | 0.54 | 0.99 | -0.36 | -0.02 | -0.16 | 3.71 | 3.24 | 3.52 | 0.37 | -0.09 | 0.12 | 1.497 | 1.165 | 112.21 | 21.2 |
| 9.6 | 0.70 | 0.18 | 0.33 | -0.41 | -0.01 | -0.20 | 3.59 | 3.32 | 3.45 | 0.35 | -0.21 | 0.14 | 1.393 | 1.240 | 120.63 | 23.3 |
| 9.7 | 1.04 | 0.16 | 0.75 | -0.31 | -0.03 | -0.22 | 3.20 | 2.77 | 3.26 | 0.25 | -0.19 | 0.18 | 1.377 | 1.117 | 109.81 | 20.4 |
| 9.8 | 1.01 | 0.39 | 0.84 | -0.26 | 0.08 | -0.33 | 3.39 | 2.70 | 3.43 | 0.30 | -0.18 | 0.13 | 1.416 | 1.122 | 111.40 | 20.3 |
| 9.9 | 1.06 | 0.50 | 0.69 | -0.33 | -0.01 | -0.29 | 3.09 | 2.47 | 3.12 | 0.43 | -0.22 | 0.00 | 1.368 | 1.058 | 106.17 | 18.8 |
| 10.0 | 1.04 | 0.58 | 0.85 | -0.38 | 0.16 | -0.26 | 3.15 | 2.25 | 3.11 | 0.26 | -0.21 | -0.12 | 1.375 | 1.032 | 104.57 | 18.1 |
| 10.1 | 1.19 | 0.72 | 0.91 | -0.37 | 0.01 | -0.13 | 3.20 | 2.50 | 3.28 | 0.39 | -0.15 | -0.09 | 1.428 | 1.048 | 107.29 | 18.3 |
| 10.2 | 0.98 | 0.79 | 0.71 | -0.37 | 0.05 | -0.19 | 3.25 | 2.46 | 3.23 | 0.40 | -0.20 | -0.16 | 1.400 | 1.064 | 110.03 | 18.7 |
| 10.3 | 0.85 | 0.91 | 0.73 | -0.37 | -0.11 | -0.14 | 3.14 | 2.20 | 2.97 | 0.44 | -0.23 | -0.17 | 1.365 | 1.015 | 105.93 | 17.5 |
| 10.4 | 0.95 | 1.09 | 0.92 | -0.49 | 0.06 | -0.07 | 3.01 | 2.21 | 3.12 | 0.28 | -0.30 | -0.03 | 1.404 | 0.991 | 104.44 | 17.0 |
| 10.5 | 0.78 | 1.30 | 0.78 | -0.52 | 0.25 | -0.14 | 3.13 | 2.33 | 3.21 | 0.21 | -0.34 | -0.06 | 1.414 | 1.022 | 108.80 | 18.0 |
| 10.6 | 0.86 | 1.38 | 0.88 | -0.47 | 0.08 | -0.10 | 2.72 | 2.25 | 3.09 | 0.20 | -0.18 | -0.06 | 1.401 | 0.960 | 103.10 | 16.5 |
| 10.7 | 0.68 | 1.44 | 0.66 | -0.53 | 0.18 | 0.06 | 2.49 | 2.42 | 2.84 | 0.20 | -0.09 | -0.10 | 1.354 | 0.954 | 103.42 | 16.7 |
| 10.8 | 0.92 | 1.27 | 0.37 | -0.48 | 0.28 | -0.16 | 2.58 | 2.56 | 3.11 | 0.09 | -0.20 | 0.13 | 1.366 | 1.006 | 110.08 | 17.9 |
| 10.9 | 0.88 | 0.98 | 0.26 | -0.54 | 0.22 | -0.34 | 2.82 | 2.86 | 2.94 | 0.05 | -0.29 | 0.13 | 1.354 | 1.061 | 117.25 | 19.4 |
| 11.0 | 1.00 | 1.30 | 0.74 | -0.54 | 0.33 | -0.31 | 2.68 | 2.87 | 2.95 | -0.11 | -0.06 | -0.17 | 1.418 | 0.999 | 111.38 | 17.8 |
| 11.1 | 0.85 | 0.58 | 0.24 | -0.35 | 0.29 | -0.15 | 2.50 | 2.45 | 2.66 | 0.01 | -0.14 | -0.20 | 1.255 | 1.010 | 113.66 | 18.3 |
| 11.2 | 0.78 | 1.07 | 0.53 | -0.38 | 0.23 | 0.02 | 2.63 | 2.35 | 2.60 | 0.05 | 0.00 | -0.26 | 1.312 | 0.962 | 109.25 | 16.6 |
| 11.3 | 0.98 | 1.40 | 0.80 | -0.54 | 0.20 | 0.08 | 2.57 | 2.32 | 2.78 | -0.06 | -0.05 | -0.19 | 1.383 | 0.923 | 105.76 | 15.8 |
| 11.4 | 0.88 | 1.31 | 0.51 | -0.24 | 0.23 | 0.05 | 2.56 | 2.67 | 2.73 | -0.15 | -0.08 | -0.18 | 1.360 | 0.975 | 112.70 | 16.9 |
| 11.5 | 0.79 | 0.88 | 0.05 | -0.46 | 0.22 | -0.09 | 2.69 | 3.18 | 2.84 | 0.04 | -0.02 | 0.28 | 1.329 | 1.092 | 127.26 | 20.2 |
| 11.6 | 0.80 | 1.46 | 0.53 | -0.28 | 0.26 | 0.21 | 2.49 | 2.84 | 2.48 | -0.19 | 0.03 | 0.04 | 1.359 | 0.958 | 112.63 | 16.8 |
| 11.7 | 0.75 | 0.29 | 0.39 | -0.33 | 0.13 | -0.31 | 2.51 | 3.02 | 2.47 | -0.05 | -0.09 | 0.05 | 1.263 | 1.056 | 125.24 | 19.2 |
| 11.8 | 0.80 | 0.52 | 0.56 | -0.41 | 0.34 | -0.43 | 2.30 | 2.34 | 2.35 | -0.16 | -0.05 | -0.18 | 1.233 | 0.945 | 113.02 | 17.1 |
| 11.9 | 0.86 | 0.69 | 0.57 | -0.13 | 0.21 | -0.06 | 2.38 | 2.38 | 2.53 | -0.21 | 0.11 | -0.34 | 1.272 | 0.955 | 115.15 | 16.3 |
| 12.0 | 0.76 | 0.64 | 0.38 | -0.21 | 0.13 | 0.08 | 2.35 | 2.47 | 2.69 | 0.02 | 0.05 | -0.10 | 1.258 | 0.995 | 121.04 | 17.5 |
| 12.1 | 0.88 | 0.71 | 0.35 | -0.40 | 0.18 | -0.07 | 2.37 | 2.28 | 2.49 | -0.10 | 0.07 | -0.10 | 1.248 | 0.955 | 117.08 | 16.8 |
| 12.2 | 0.72 | 0.61 | 0.32 | -0.31 | 0.19 | -0.20 | 2.38 | 2.29 | 2.36 | -0.25 | 0.06 | -0.23 | 1.217 | 0.964 | 119.15 | 17.2 |
| 12.3 | 0.62 | 0.61 | 0.13 | -0.20 | 0.08 | -0.01 | 2.29 | 2.23 | 2.13 | -0.17 | 0.08 | -0.18 | 1.165 | 0.950 | 118.44 | 16.9 |
| 12.4 | 0.59 | 0.53 | 0.03 | -0.27 | 0.17 | 0.12 | 1.97 | 2.09 | 2.00 | -0.15 | 0.00 | -0.12 | 1.104 | 0.914 | 114.86 | 16.6 |
| 12.5 | 0.57 | 0.59 | 0.22 | -0.20 | 0.20 | 0.03 | 2.10 | 1.97 | 2.02 | -0.30 | 0.13 | -0.18 | 1.127 | 0.900 | 114.03 | 15.8 |
| 12.6 | 0.86 | 0.71 | 0.29 | -0.11 | 0.19 | 0.04 | 1.94 | 1.95 | 1.95 | -0.29 | 0.13 | -0.07 | 1.154 | 0.844 | 107.80 | 14.1 |
| 12.7 | 0.87 | 0.84 | 0.37 | -0.10 | 0.09 | 0.01 | 2.08 | 2.12 | 1.86 | -0.27 | 0.10 | -0.04 | 1.189 | 0.849 | 109.31 | 14.0 |
| 12.8 | 0.91 | 0.77 | 0.38 | -0.05 | 0.05 | 0.00 | 2.02 | 1.99 | 1.79 | -0.11 | 0.08 | -0.04 | 1.171 | 0.826 | 107.13 | 13.4 |
| 12.9 | 0.95 | 0.86 | 0.46 | -0.11 | 0.12 | -0.01 | 2.13 | 2.11 | 1.90 | -0.25 | 0.10 | -0.09 | 1.210 | 0.844 | 110.39 | 13.8 |
| 13.0 | 0.90 | 0.70 | 0.46 | -0.08 | 0.02 | -0.07 | 2.10 | 2.09 | 1.69 | -0.22 | 0.12 | -0.09 | 1.175 | 0.834 | 109.91 | 13.5 |
| 13.1 | 0.87 | 0.76 | 0.48 | 0.03 | 0.09 | -0.06 | 2.18 | 2.01 | 1.67 | -0.19 | 0.03 | -0.19 | 1.179 | 0.829 | 110.04 | 13.3 |
| 13.2 | 0.94 | 0.80 | 0.65 | -0.02 | 0.04 | 0.02 | 2.07 | 2.00 | 1.66 | -0.14 | 0.14 | -0.21 | 1.197 | 0.797 | 106.66 | 12.3 |
| 13.3 | 0.81 | 0.86 | 0.71 | 0.04 | 0.05 | 0.04 | 2.20 | 2.00 | 1.70 | -0.19 | 0.04 | -0.18 | 1.207 | 0.814 | 109.78 | 12.7 |
| 13.4 | 0.76 | 0.87 | 0.56 | 0.07 | 0.06 | 0.03 | 1.96 | 1.91 | 1.75 | -0.12 | 0.04 | -0.21 | 1.170 | 0.800 | 108.65 | 12.5 |
| 13.5 | 0.72 | 0.80 | 0.57 | 0.08 | 0.04 | 0.13 | 2.05 | 2.09 | 1.66 | -0.07 | 0.10 | -0.20 | 1.174 | 0.824 | 112.74 | 13.1 |
| 14.0 | 0.95 | 0.96 | 1.03 | 0.09 | 0.02 | 0.13 | 2.16 | 1.87 | 1.62 | -0.03 | 0.06 | -0.08 | 1.246 | 0.756 | 107.27 | 11.3 |
| 14.5 | 0.60 | 0.88 | 0.97 | -0.04 | -0.04 | 0.10 | 1.90 | 2.24 | 1.89 | 0.10 | 0.17 | 0.07 | 1.223 | 0.821 | 120.73 | 12.9 |
| 15.0 | 0.70 | 0.36 | 0.83 | -0.22 | -0.08 | 0.03 | 1.71 | 2.00 | 1.91 | 0.10 | 0.02 | 0.04 | 1.141 | 0.821 | 124.84 | 13.4 |
| 15.5 | 0.85 | 0.60 | 0.58 | -0.03 | 0.02 | 0.15 | 1.59 | 1.52 | 1.77 | -0.09 | -0.02 | 0.15 | 1.105 | 0.736 | 115.60 | 11.2 |
| 16.0 | 1.02 | 0.87 | 0.59 | -0.01 | 0.04 | -0.01 | 1.82 | 1.53 | 1.57 | -0.01 | -0.01 | 0.11 | 1.153 | 0.711 | 115.28 | 10.4 |
| 16.5 | 0.95 | 0.99 | 0.93 | -0.07 | -0.01 | 0.07 | 1.79 | 1.62 | 1.70 | -0.09 | -0.01 | 0.11 | 1.206 | 0.706 | 118.11 | 10.1 |
| 17.0 | 0.86 | 0.84 | 0.79 | 0.00 | -0.07 | 0.05 | 1.91 | 1.77 | 1.78 | -0.11 | 0.00 | 0.16 | 1.190 | 0.766 | 131.92 | 11.6 |
| 17.5 | 0.54 | 0.77 | 0.68 | 0.05 | 0.10 | -0.13 | 1.83 | 1.65 | 1.73 | 0.00 | -0.04 | 0.19 | 1.124 | 0.774 | 137.21 | 12.1 |
| 18.0 | 0.61 | 0.67 | 0.60 | 0.00 | 0.09 | -0.18 | 1.92 | 1.91 | 1.96 | -0.01 | -0.07 | 0.08 | 1.153 | 0.837 | 152.71 | 13.7 |
| 18.5 | 0.56 | 0.52 | 0.57 | -0.02 | 0.02 | -0.08 | 1.80 | 1.80 | 1.69 | 0.07 | -0.03 | 0.01 | 1.095 | 0.805 | 151.01 | 13.1 |
| 19.0 | 0.40 | 0.34 | 0.31 | -0.07 | 0.04 | -0.08 | 1.85 | 1.69 | 1.74 | 0.01 | -0.04 | -0.05 | 1.036 | 0.850 | 163.77 | 14.9 |
| 19.5 | 0.25 | 0.25 | 0.21 | -0.09 | 0.07 | -0.10 | 1.64 | 1.57 | 1.58 | 0.00 | -0.06 | -0.03 | 0.963 | 0.830 | 164.14 | 15.3 |
| 20.0 | 0.14 | 0.24 | 0.20 | -0.08 | 0.08 | -0.07 | 1.54 | 1.46 | 1.60 | -0.02 | 0.07 | -0.07 | 0.933 | 0.822 | 166.59 | 15.5 |
| 20.5 | 0.08 | 0.24 | 0.13 | -0.08 | 0.02 | -0.08 | 1.43 | 1.43 | 1.53 | -0.03 | 0.05 | -0.09 | 0.901 | 0.812 | 168.73 | 15.8 |
| 21.0 | 0.16 | 0.21 | 0.19 | -0.08 | 0.02 | 0.04 | 1.32 | 1.40 | 1.43 | -0.04 | 0.02 | -0.12 | 0.890 | 0.778 | 165.56 | 14.8 |
| 21.5 | 0.10 | 0.15 | 0.01 | -0.07 | 0.01 | 0.04 | 1.22 | 1.36 | 1.31 | -0.05 | 0.01 | -0.05 | 0.832 | 0.779 | 169.77 | 16.1 |
| 22.0 | 0.08 | 0.10 | -0.02 | -0.02 | 0.01 | 0.06 | 1.23 | 1.26 | 1.19 | -0.05 | -0.01 | -0.04 | 0.799 | 0.767 | 170.98 | 16.5 |
| 22.5 | 0.05 | 0.07 | -0.02 | -0.04 | 0.02 | 0.06 | 1.10 | 1.15 | 1.10 | -0.04 | 0.02 | -0.01 | 0.759 | 0.737 | 168.13 | 16.6 |
| 23.0 | 0.11 | 0.08 | 0.01 | -0.02 | 0.03 | 0.04 | 1.09 | 1.08 | 1.08 | -0.06 | 0.03 | 0.00 | 0.760 | 0.714 | 166.48 | 15.8 |
| 23.5 | 0.08 | 0.08 | 0.00 | -0.01 | 0.02 | 0.02 | 0.98 | 0.98 | 0.92 | -0.03 | 0.02 | 0.02 | 0.712 | 0.674 | 160.46 | 15.9 |
| 24.0 | 0.00 | 0.08 | -0.02 | 0.02 | 0.03 | 0.02 | 0.95 | 0.94 | 0.90 | -0.06 | 0.02 | 0.02 | 0.690 | 0.675 | 164.15 | 16.7 |
| 24.5 | -0.02 | -0.01 | -0.04 | 0.02 | 0.00 | 0.00 | 0.85 | 0.88 | 0.79 | -0.05 | 0.05 | 0.00 | 0.640 | 0.656 | 162.90 | 18.0 |
| 25.0 | 0.01 | 0.01 | -0.01 | 0.03 | -0.01 | 0.02 | 0.77 | 0.76 | 0.68 | 0.01 | 0.03 | 0.05 | 0.606 | 0.606 | 153.50 | 17.8 |

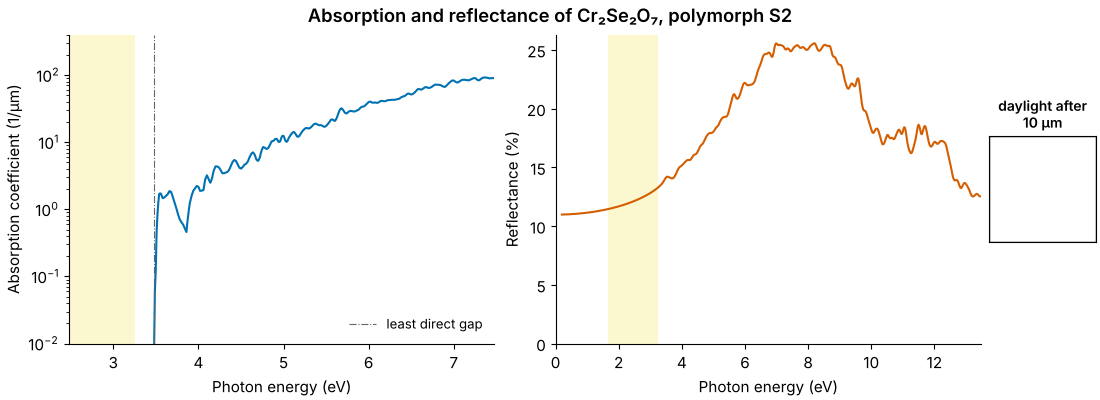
The absorption coefficient of the mean permittivity (left), and the reflectance face on as a mean over polarisations, smoothed by 0.05 eV (middle), moved up by 0.95 eV to HSE06's gap. Yellow marks the visible range. The square is the colour of daylight after 10 µm of the crystal, with no loss to reflection.

Daylight that has passed 10 µm of the crystal has the CIELAB coordinates L* 100, a* 0, b* 0, which is colourless. With no shift it has L* 98, a* -26, b* 105, which is yellow. Daylight and the eye are the CIE's standards, D65 and the observer of 1931. Excitons, which are left out, absorb below the gap, and so could colour it.

These are the most prominent peaks of the mean ε₂ between bands below 13 eV, after smoothing by 0.1 eV. The shares are those of the transitions within 0.25 eV of each, by the shells on which they start and end.

| Energy (eV) | ε₂ | Largest shares |
| --- | --- | --- |
| 7.14 | 5.49 | O p → Cr d 44%, O p → O p 11% and O p → Se p 11% |

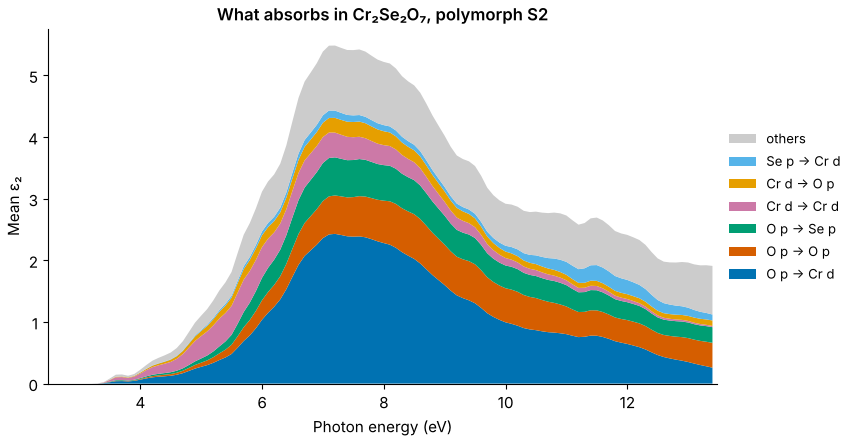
The mean ε₂, moved up by 0.95 eV to HSE06's gap, smoothed by 0.1 eV and split by the shells on which its transitions start and end. The shares are those at the coarser mesh's points, by the states' weights in the atoms' spheres.

#### Energy loss and films

A fast electron loses energy in proportion to −Im(1/ε), which peaks at a plasmon, where ε₁ passes through zero. A peak at which ε₁ stays far from zero comes from transitions between bands, and the main plasmon can lie above the range shown. Local fields, which are left out, move such peaks, and transitions above 30 eV count here only by their static part. The curve is highest near the end of its range, and isn't reliable there, since local fields can damp such a rise strongly and the calculated bands are running out.

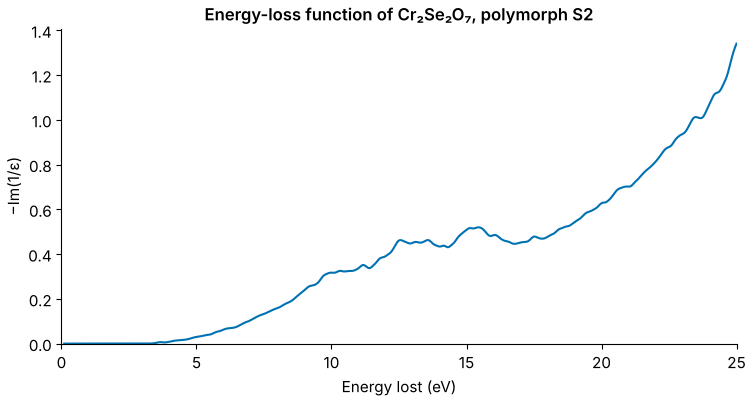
The loss function of the mean permittivity, as fast electrons would see it at small angles, moved up by 0.95 eV to HSE06's gap, smoothed by 0.1 eV.

A free-standing film of thickness d passes the share |(1 − r²) e^(iδ) / (1 − r² e^(2iδ))|² of the light, with r = (√ε − 1)/(√ε + 1) and δ = 2π √ε d/λ. The table gives it in %, for the mean permittivity.

| Wavelength (nm) | 50 nm | 200 nm | 1000 nm |
| --- | --- | --- | --- |
| 193 | 5.3 | 0.0 | 0.0 |
| 248 | 44.3 | 5.6 | 0.0 |
| 355 | 59.9 | 55.6 | 53.1 |
| 405 | 59.6 | 94.2 | 59.5 |
| 486 | 62.5 | 71.4 | 61.5 |
| 589 | 67.8 | 65.2 | 98.1 |
| 656 | 71.1 | 78.2 | 83.0 |
| 1064 | 84.9 | 78.3 | 80.3 |
| 1550 | 92.0 | 64.1 | 65.5 |
| 2500 | 96.7 | 71.7 | 66.3 |

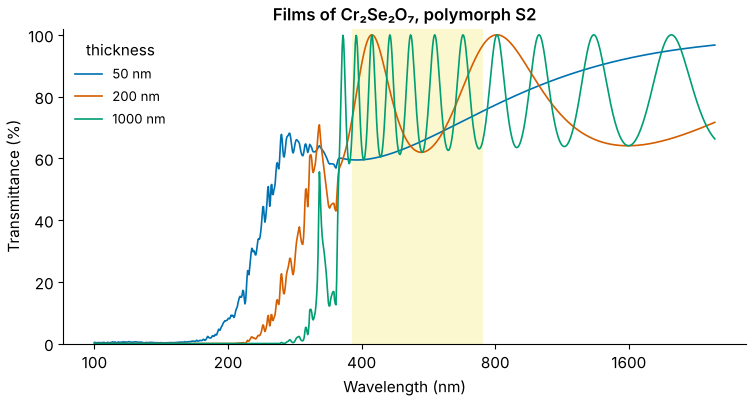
The transmittance of free-standing films of fine grains, with their interference fringes, moved up by 0.95 eV to HSE06's gap. Yellow marks the visible range.

#### Refractive index

Under the gap the principal indices are the roots of the tensor's eigenvalues, and the birefringence is the greatest less the least. The lattice's part, which lowers the index in the infrared, is left out.

| Wavelength (nm) | Least | Middle | Greatest | Mean | Birefringence |
| --- | --- | --- | --- | --- | --- |
| 405 | 2.040 | 2.131 | 2.195 | 2.122 | 0.155 |
| 486 | 1.999 | 2.086 | 2.136 | 2.074 | 0.137 |
| 589 | 1.973 | 2.058 | 2.101 | 2.044 | 0.128 |
| 656 | 1.964 | 2.047 | 2.088 | 2.033 | 0.124 |
| 1064 | 1.940 | 2.021 | 2.057 | 2.006 | 0.117 |
| 1550 | 1.933 | 2.013 | 2.048 | 1.998 | 0.115 |
| 2500 | 1.929 | 2.008 | 2.043 | 1.994 | 0.114 |
| 5000 | 1.927 | 2.006 | 2.041 | 1.992 | 0.113 |

The Abbe number is (n₅₈₉ − 1)/(n₄₈₆ − n₆₅₆) = 1.0441/0.04068 = 26. Infrared phonons and excitons, which are missing, would both lower it.

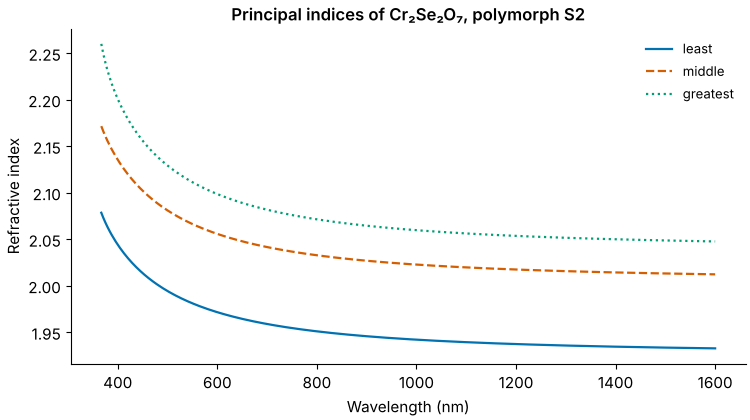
The three principal refractive indices where the crystal doesn't absorb by direct transitions, moved up by 0.95 eV to HSE06's gap. The lattice's part is left out.

Up to 2.61 eV the mean permittivity fits Sellmeier's form n² = 2.3118 + 1.6544 λ²/(λ² − 0.03992), with λ in µm, and misses by 1.4e-04 as a root mean square. From it come the group index, n − λ dn/dλ, and the dispersion of the group velocity, λ³/(2πc²) d²n/dλ². The lattice's part, which turns the dispersion negative in the infrared, is left out.

| Wavelength (nm) | Index | Group index | Dispersion (fs²/mm) |
| --- | --- | --- | --- |
| 486 | 2.074 | 2.269 | 625 |
| 589 | 2.045 | 2.164 | 429 |
| 656 | 2.034 | 2.125 | 358 |
| 1064 | 2.007 | 2.038 | 184 |
| 1550 | 1.999 | 2.013 | 119 |
| 2500 | 1.994 | 2.000 | 72 |

#### As a solar absorber

A film of thickness d with a mirror behind it absorbs the share 1 − exp(−2αd) of each energy in the standard spectrum AM1.5G (ASTM G173, 1000 W/m²), which gives its short-circuit current J. Its dark current is taken as the emission of a perfect absorber with its gap of 3.4378 eV, without spin–orbit coupling, at 300 K: J₀ = 2πq (kT)³ (x² + 2x + 2) exp(−x)/(h³c²) = 8.68e-52 mA/cm², with q the electron's charge and x the gap over kT. So a weak edge lowers the current, and isn't allowed to raise the open-circuit voltage, V = kT ln(J/J₀ + 1)/q. The efficiency is the greatest power on the diode's curve, J × V × the fill factor, over the sunlight's. All the sunlight above the gap would give 0.5 mA/cm² and 1.5%, which is Shockley and Queisser's limit. Defects, reflection and transport are left out.

| Thickness (nm) | J (mA/cm²) | Share of the light above the gap (%) | V (V) | Fill factor | Efficiency (%) |
| --- | --- | --- | --- | --- | --- |
| 50 | 0.05 | 10 | 2.963 | 0.950 | 0.1 |
| 100 | 0.10 | 18 | 2.979 | 0.950 | 0.3 |
| 200 | 0.17 | 32 | 2.994 | 0.951 | 0.5 |
| 500 | 0.30 | 57 | 3.009 | 0.951 | 0.9 |
| 1000 | 0.39 | 73 | 3.015 | 0.951 | 1.1 |
| 2000 | 0.43 | 81 | 3.018 | 0.951 | 1.2 |
| 5000 | 0.45 | 85 | 3.019 | 0.951 | 1.3 |

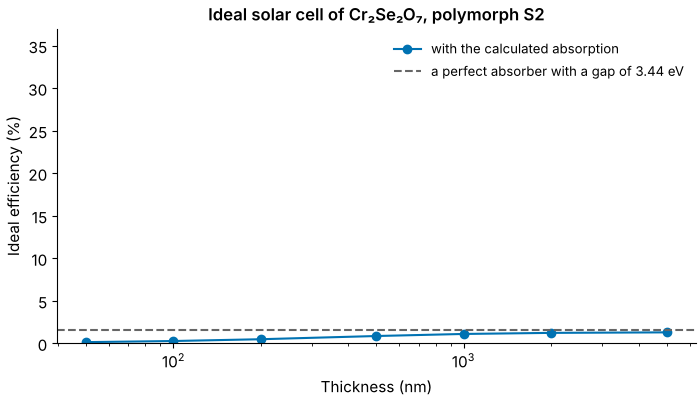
An ideal solar cell's efficiency against the film's thickness, with two passes of the light and a perfect absorber's dark current.

#### Error bars

Each value was found again from the coarser mesh's spectrum, and with the gap raised by its own error bar. Its error bar is the root of the sum of the two changes' squares. That covers the sampling of the Brillouin zone alone. The last column has each value with r²SCAN+rVV10+U's own gap, and so shows how much it hangs on the functional. Neither covers excitons, local fields or the lattice's motion.

|  | Finer mesh | Coarser mesh | Gap raised by its error bar | ± | With no shift |
| --- | --- | --- | --- | --- | --- |
| Mean electronic permittivity after the shift | 3.966 | 3.966 | 3.965 | 0.001 | 4.325 |
| Least principal permittivity | 3.713 | 3.713 | 3.712 | 0.001 | 4.026 |
| Greatest principal permittivity | 4.162 | 4.162 | 4.161 | 0.001 | 4.563 |
| Mean index at 589 nm | 2.0441 | 2.0441 | 2.0438 | 0.0002 | 2.1671 |
| Birefringence at 589 nm without local fields | 0.1277 | 0.1276 | 0.1276 | 0.0001 | 0.1601 |
| Abbe number | 25.7 | 25.7 | 25.7 | 0.0 | – |
| Energy at which absorption first reaches 1 per µm (eV) | 3.523 | 3.523 | 3.526 | 0.003 | 2.584 |
| Absorption 0.5 eV above the least direct gap (1/µm) | 2.22 | 2.11 | 2.20 | 0.11 | 1.66 |
| Absorption 1 eV above the least direct gap (1/µm) | 4.21 | 4.39 | 4.22 | 0.18 | 3.27 |
| Ideal solar efficiency of a 500 nm film (%) | 0.87 | 0.86 | 0.86 | 0.01 | 7.65 |
| Ideal solar efficiency of a 2 µm film (%) | 1.24 | 1.20 | 1.23 | 0.04 | 10.76 |
| Solar limit of a perfect absorber with the same gap (%) | 1.53 | 1.53 | 1.52 | 0.01 | 12.74 |
| Reflectance at 589 nm (%) | 11.76 | 11.76 | 11.76 | 0.00 | 13.58 |

The error bar of HSE06's gaps is the 0.0023 eV between its two meshes, and covers the mesh alone.

#### Limits

The run with spin–orbit coupling gave no result, because the electrons didn't settle.

The shift rests on HSE06. Another hybrid can give another gap, which the error bars don't cover.

Local fields differ between the axes, so they can change the birefringence by far more than its error bar here. A self-consistent response to a field includes them, and this spectrum doesn't.

Transitions within an open shell (d–d or f–f), which are weak but can set a crystal's colour, aren't described by independent electrons. Nor are the multiplets and the pull of a hole left in such a shell, so an edge that starts on one is rough.



Further known sources of error: the limited number of empty bands.

## Carrier masses of Cr2Se2O7 (S2)

The bands are VASP's, in r²SCAN, with a Hubbard U where the polymorph has one.

The values are those of state S2, which stands for the polymorph.

### The bands

The cell, in Å, is the one relaxed in r²SCAN+rVV10, with 22 atoms. Tensors below are in its Cartesian frame, directions in square brackets are the nearest short multiples of its vectors, within 8°, and k-points are fractions of its reciprocal vectors.

```
    5.0315    -0.0002    -0.0004
    0.0232     7.1756     0.0011
    0.8010     1.8733     7.6322
```

The density was found in r²SCAN+U without spin–orbit coupling, in VASP, with plane waves to 500 eV on a 5×4×4 mesh. rVV10, which serves the forces, is left out. U − J is 2.2 eV on Cr d, as fixed by matching HSE06's moment in this compound. The moments were started parallel, as in the lowest of the calculated orders, and the cell ended with 12.0 μB. That state is kept at every temperature. That parts the two spins' edges by 1131 meV for holes and 418 meV for electrons. Once heat disorders the moments both spins would count alike, which can double a band's effective density of states and add up to (k/e) ln 2 to the size of its Seebeck coefficient.

VASP printed these iterations, with the energy, its change and the residuals:

```
       N       E                     dE             d eps       ncg     rms          rms(c)
DAV:   1     0.356162141108E+04    0.35616E+04   -0.72353E+04 20704   0.176E+03
DAV:   2     0.466802246617E+03   -0.30948E+04   -0.29572E+04 25460   0.962E+02
DAV:   3    -0.195222497938E+03   -0.66202E+03   -0.60962E+03 32792   0.485E+02
DAV:   4    -0.313125891243E+03   -0.11790E+03   -0.11170E+03 34888   0.279E+02
DAV:   5    -0.327606932560E+03   -0.14481E+02   -0.13721E+02 35352   0.810E+01
DAV:   6    -0.329885674675E+03   -0.22787E+01   -0.21201E+01 34936   0.288E+01    0.515E+01
DAV:   7    -0.236885494772E+03    0.93000E+02   -0.96189E+01 32448   0.109E+02    0.252E+01
DAV:   8    -0.236322650727E+03    0.56284E+00   -0.28676E+01 34344   0.418E+01    0.193E+01
DAV:   9    -0.236825225521E+03   -0.50257E+00   -0.54350E+00 36160   0.176E+01    0.131E+01
DAV:  10    -0.237333710649E+03   -0.50849E+00   -0.30855E+00 34064   0.161E+01    0.488E+00
DAV:  11    -0.237523439330E+03   -0.18973E+00   -0.69968E-01 32960   0.677E+00    0.166E+00
DAV:  12    -0.237504657649E+03    0.18782E-01   -0.11569E-01 35160   0.300E+00    0.957E-01
DAV:  13    -0.237510092335E+03   -0.54347E-02   -0.43106E-02 35176   0.226E+00    0.372E-01
DAV:  14    -0.237510515246E+03   -0.42291E-03   -0.65028E-03 33960   0.107E+00    0.220E-01
DAV:  15    -0.237510922255E+03   -0.40701E-03   -0.23171E-03 33040   0.409E-01    0.950E-02
DAV:  16    -0.237511087080E+03   -0.16482E-03   -0.15241E-04 19592   0.199E-01    0.422E-02
DAV:  17    -0.237511140605E+03   -0.53526E-04   -0.33613E-04 25416   0.160E-01    0.286E-02
DAV:  18    -0.237511144216E+03   -0.36107E-05   -0.26024E-05 16000   0.983E-02
   1 F= -.23751114E+03 E0= -.23751114E+03  d E =-.732275E-77  mag=    12.0001
```

Transport needs the bands' slopes within a few kT of each edge, which a uniform mesh smooths over where a valley is narrow. So the levels were found on an 8×6×6 mesh. No band bends sharply enough near an edge to need a finer spacing there. The mesh has 148 distinct k-points. 9 valence and 11 conduction levels come within 1.2 eV of the edges, and BoltzTraP2 fitted each by a Fourier series that reaches 85 Å in real space. The density, the levels and the fit took 2507 s on 16 CPUs (AMD EPYC).

These are the levels in eV that VASP returned at those k-points, beginning with the nearest to either edge. V1 is the highest valence level and C1 the lowest conduction level.

| k | V3 | V2 | V1 | C1 | C2 | C3 |
| --- | --- | --- | --- | --- | --- | --- |
| (0, 0, 0) | 3.2532 | 3.7437 | 3.9799 | 6.5227 | 6.9622 | 7.0246 |
| (0.25, −0.333, −0.167) | 3.3267 | 3.8366 | 3.8812 | 6.4555 | 6.9687 | 6.9730 |
| (0, 0, 0.167) | 3.2428 | 3.7450 | 3.9746 | 6.5737 | 6.9806 | 7.0213 |
| (0.375, −0.333, −0.167) | 3.2908 | 3.8637 | 3.9030 | 6.4589 | 6.9310 | 6.9989 |
| (0.125, 0, 0.167) | 3.2502 | 3.7530 | 3.9702 | 6.6134 | 6.9383 | 7.0249 |
| (0.125, 0, 0) | 3.2730 | 3.7601 | 3.9680 | 6.5187 | 6.9443 | 7.0308 |
| (0.125, 0, 0.333) | 3.2175 | 3.7534 | 3.9660 | 6.7421 | 6.9865 | 6.9871 |
| (0.25, −0.167, −0.167) | 3.2993 | 3.8232 | 3.9232 | 6.4673 | 6.9656 | 6.9679 |
| (0, 0, 0.333) | 3.2235 | 3.7476 | 3.9637 | 6.6872 | 6.9926 | 7.0129 |
| (0.25, 0.5, −0.167) | 3.3461 | 3.8225 | 3.8736 | 6.4691 | 7.0047 | 7.0121 |
| (0.125, 0, −0.167) | 3.2684 | 3.7670 | 3.9609 | 6.5181 | 6.9892 | 7.0167 |
| (0.25, 0, 0.333) | 3.2289 | 3.7807 | 3.9597 | 6.7247 | 6.9302 | 6.9810 |
| (0.5, 0, 0.5) | 3.2141 | 3.8227 | 3.9593 | 6.5818 | 6.8954 | 6.9490 |
| (0.25, 0, 0.5) | 3.2185 | 3.7898 | 3.9591 | 6.6452 | 6.9348 | 6.9658 |
| (0.125, 0, 0.5) | 3.2183 | 3.7607 | 3.9587 | 6.7033 | 6.9605 | 7.0077 |
| (0.375, 0, 0.5) | 3.2147 | 3.8150 | 3.9586 | 6.6037 | 6.9119 | 6.9356 |
| (0, 0, 0.5) | 3.2170 | 3.7488 | 3.9579 | 6.7438 | 6.9756 | 7.0214 |
| (0.125, 0, −0.333) | 3.2442 | 3.7670 | 3.9558 | 6.5944 | 6.9779 | 7.0226 |
| (0.5, 0.167, 0.5) | 3.2135 | 3.8288 | 3.9552 | 6.5853 | 6.9316 | 6.9324 |
| (0, 0.167, 0) | 3.2921 | 3.7484 | 3.9551 | 6.5162 | 6.9436 | 7.0219 |
| (0.375, −0.167, 0.5) | 3.2106 | 3.8250 | 3.9549 | 6.5824 | 6.9017 | 6.9336 |
| (0.375, 0.5, −0.167) | 3.2958 | 3.8494 | 3.9016 | 6.4775 | 6.9709 | 7.0456 |
| (0.375, 0, 0.333) | 3.2359 | 3.8120 | 3.9538 | 6.6621 | 6.8867 | 6.9739 |
| (0.25, 0, 0.167) | 3.2782 | 3.7862 | 3.9536 | 6.6362 | 6.8857 | 7.0259 |
| (0.5, 0, 0.333) | 3.2407 | 3.8332 | 3.9528 | 6.5918 | 6.8737 | 6.9397 |
| (0.375, −0.167, −0.167) | 3.2881 | 3.8555 | 3.9288 | 6.4802 | 6.9232 | 6.9630 |
| (0.375, 0, −0.333) | 3.2516 | 3.8326 | 3.9515 | 6.5424 | 6.9213 | 6.9353 |
| (0.25, 0, −0.333) | 3.2572 | 3.8036 | 3.9514 | 6.5370 | 6.9432 | 7.0053 |
| (0, 0.167, −0.167) | 3.2888 | 3.7486 | 3.9509 | 6.5813 | 6.9710 | 7.0361 |
| (0.5, 0, 0) | 3.2945 | 3.8460 | 3.9496 | 6.5842 | 6.8794 | 6.9552 |
| (0.25, −0.167, 0.5) | 3.2320 | 3.8018 | 3.9489 | 6.6126 | 6.8996 | 6.9947 |
| (0.125, 0.167, 0) | 3.3086 | 3.7586 | 3.9484 | 6.5091 | 6.9335 | 7.0296 |
| (0.125, 0.167, 0.167) | 3.2870 | 3.7524 | 3.9484 | 6.5890 | 6.9317 | 7.0184 |
| (0.125, −0.167, 0.167) | 3.2710 | 3.7617 | 3.9484 | 6.6152 | 6.9343 | 7.0228 |
| (0, 0.167, 0.167) | 3.2818 | 3.7497 | 3.9481 | 6.5552 | 6.9662 | 7.0078 |
| (0.375, 0.167, 0.5) | 3.2215 | 3.8169 | 3.9479 | 6.6270 | 6.9449 | 6.9480 |
| (0.5, 0.167, −0.333) | 3.2425 | 3.8316 | 3.9479 | 6.6401 | 6.8673 | 6.9631 |
| (0.5, 0.167, 0.333) | 3.2326 | 3.8426 | 3.9477 | 6.5423 | 6.8995 | 6.9362 |
| (0.25, −0.333, 0) | 3.3272 | 3.8207 | 3.8845 | 6.4844 | 6.9608 | 7.0136 |
| (0.375, −0.167, 0.333) | 3.2368 | 3.8166 | 3.9475 | 6.6798 | 6.8810 | 6.9663 |
| (0.5, 0, 0.167) | 3.2790 | 3.8453 | 3.9474 | 6.5910 | 6.8909 | 6.9412 |
| (0.5, 0.5, 0) | 3.2957 | 3.8482 | 3.9092 | 6.4846 | 6.9722 | 7.0834 |
| (0.25, −0.167, 0.333) | 3.2372 | 3.7905 | 3.9473 | 6.7198 | 6.9221 | 6.9576 |
| (0.25, 0, 0) | 3.3027 | 3.8011 | 3.9471 | 6.5314 | 6.9201 | 7.0295 |
| (0.125, −0.167, 0.333) | 3.2566 | 3.7620 | 3.9470 | 6.7493 | 6.9722 | 6.9754 |
| (0.5, 0.333, 0.5) | 3.2200 | 3.8405 | 3.9460 | 6.5848 | 6.9013 | 6.9809 |
| (0.375, 0.5, 0) | 3.3073 | 3.8327 | 3.9010 | 6.4861 | 6.9795 | 7.0418 |
| (0.25, 0, −0.167) | 3.2924 | 3.8090 | 3.9457 | 6.4949 | 6.9848 | 6.9938 |
| (0.375, 0, 0.167) | 3.2831 | 3.8231 | 3.9456 | 6.6387 | 6.8633 | 6.9856 |
| (0.375, 0.167, 0.333) | 3.2329 | 3.8156 | 3.9456 | 6.6184 | 6.9374 | 6.9526 |
| (0.25, 0.5, 0) | 3.3420 | 3.8060 | 3.8792 | 6.4868 | 6.9765 | 6.9964 |
| (0.375, 0, −0.167) | 3.2899 | 3.8423 | 3.9445 | 6.5277 | 6.9540 | 6.9580 |
| (0.375, −0.167, −0.333) | 3.2451 | 3.8459 | 3.9441 | 6.4980 | 6.8806 | 6.9740 |
| (0.375, 0, 0) | 3.3034 | 3.8354 | 3.9438 | 6.5675 | 6.8967 | 6.9876 |
| (0.375, −0.333, 0) | 3.3074 | 3.8449 | 3.9021 | 6.4883 | 6.9943 | 7.0173 |
| (0.25, 0.167, 0.333) | 3.2442 | 3.7797 | 3.9431 | 6.6930 | 6.9528 | 6.9844 |
| (0.125, −0.167, 0) | 3.2883 | 3.7698 | 3.9428 | 6.5143 | 6.9169 | 7.0221 |
| (0.25, 0.167, 0.167) | 3.2873 | 3.7816 | 3.9425 | 6.6083 | 6.8974 | 7.0071 |
| (0.375, 0.167, 0.167) | 3.2758 | 3.8209 | 3.9416 | 6.5885 | 6.9063 | 6.9490 |
| (0.375, 0.167, −0.333) | 3.2553 | 3.8283 | 3.9412 | 6.5952 | 6.9302 | 6.9561 |
| (0.125, 0.167, 0.333) | 3.2594 | 3.7527 | 3.9409 | 6.7202 | 6.9817 | 6.9919 |
| (0.5, 0.5, 0.5) | 3.2270 | 3.8465 | 3.9405 | 6.5828 | 6.8868 | 6.9946 |
| (0.375, −0.333, −0.333) | 3.2478 | 3.8580 | 3.9232 | 6.4915 | 6.8740 | 6.9962 |
| (0.5, 0.167, 0.167) | 3.2735 | 3.8513 | 3.9403 | 6.5281 | 6.9051 | 6.9382 |
| (0.125, 0.167, −0.167) | 3.3049 | 3.7646 | 3.9399 | 6.5280 | 6.9828 | 7.0430 |
| (0.375, 0.167, 0) | 3.2978 | 3.8274 | 3.9396 | 6.5578 | 6.9377 | 6.9731 |
| (0, 0.167, −0.333) | 3.2794 | 3.7501 | 3.9393 | 6.7191 | 6.9875 | 7.0040 |
| (0.125, −0.167, 0.5) | 3.2613 | 3.7697 | 3.9392 | 6.6834 | 6.9310 | 7.0320 |
| (0.25, 0.167, 0.5) | 3.2414 | 3.7885 | 3.9391 | 6.6850 | 6.9597 | 6.9681 |
| (0.5, 0.167, 0) | 3.2919 | 3.8470 | 3.9390 | 6.5505 | 6.9393 | 6.9544 |
| (0.5, 0.333, 0.167) | 3.2734 | 3.8561 | 3.9216 | 6.4934 | 6.9015 | 7.0048 |
| (0.25, 0.167, 0) | 3.3101 | 3.7922 | 3.9382 | 6.5293 | 6.9275 | 7.0197 |
| (0.5, 0.167, −0.167) | 3.2781 | 3.8420 | 3.9382 | 6.6088 | 6.9213 | 6.9779 |
| (0.375, −0.333, 0.5) | 3.2233 | 3.8382 | 3.9379 | 6.5788 | 6.8773 | 6.9699 |
| (0.125, −0.333, −0.167) | 3.3588 | 3.7908 | 3.8805 | 6.4947 | 6.9452 | 6.9953 |
| (0.5, 0.333, −0.333) | 3.2423 | 3.8403 | 3.9370 | 6.6098 | 6.9349 | 6.9423 |
| (0.25, −0.167, −0.333) | 3.2661 | 3.8171 | 3.9368 | 6.5031 | 6.9054 | 7.0300 |
| (0.375, 0.167, −0.167) | 3.2883 | 3.8335 | 3.9368 | 6.5579 | 6.9840 | 6.9925 |
| (0, 0.167, 0.333) | 3.2726 | 3.7511 | 3.9362 | 6.6627 | 6.9788 | 7.0291 |
| (0.125, 0.5, 0) | 3.3908 | 3.7796 | 3.8677 | 6.4963 | 6.9101 | 7.0034 |
| (0.5, 0.333, 0.333) | 3.2355 | 3.8516 | 3.9354 | 6.5274 | 6.8789 | 7.0077 |
| (0.125, −0.167, −0.167) | 3.2911 | 3.7773 | 3.9352 | 6.5015 | 6.9642 | 6.9926 |
| (0.25, −0.167, 0.167) | 3.2791 | 3.7952 | 3.9349 | 6.6193 | 6.9110 | 7.0200 |
| (0.125, −0.167, −0.333) | 3.2783 | 3.7769 | 3.9330 | 6.5664 | 6.9450 | 7.0500 |
| (0.125, 0.333, 0) | 3.3642 | 3.7643 | 3.9017 | 6.4991 | 6.9141 | 7.0095 |
| (0.25, 0.167, −0.333) | 3.2755 | 3.7993 | 3.9328 | 6.5798 | 6.9810 | 7.0034 |
| (0.25, 0.167, −0.167) | 3.3029 | 3.8009 | 3.9328 | 6.5150 | 6.9915 | 7.0213 |
| (0.375, −0.167, 0.167) | 3.2838 | 3.8265 | 3.9323 | 6.6215 | 6.9096 | 7.0063 |
| (0.125, 0.167, 0.5) | 3.2659 | 3.7592 | 3.9322 | 6.7427 | 6.9795 | 7.0050 |
| (0.375, 0.333, 0.5) | 3.2303 | 3.8303 | 3.9318 | 6.6220 | 6.9256 | 6.9507 |
| (0, 0.167, 0.5) | 3.2746 | 3.7513 | 3.9315 | 6.7569 | 6.9695 | 7.0223 |
| (0.125, 0.167, −0.333) | 3.2872 | 3.7650 | 3.9313 | 6.6318 | 7.0075 | 7.0114 |
| (0.375, −0.333, 0.333) | 3.2441 | 3.8261 | 3.9301 | 6.6401 | 6.9299 | 6.9334 |
| (0.125, 0.5, −0.167) | 3.3980 | 3.7874 | 3.8561 | 6.5019 | 6.9707 | 7.0185 |
| (0.25, 0.333, −0.167) | 3.3291 | 3.8033 | 3.9004 | 6.5019 | 7.0070 | 7.0219 |
| (0.125, −0.333, 0) | 3.3510 | 3.7830 | 3.8903 | 6.5020 | 6.9053 | 7.0138 |
| (0.5, 0.5, 0.333) | 3.2430 | 3.8508 | 3.9297 | 6.5529 | 6.8995 | 7.0172 |
| (0.25, −0.333, −0.333) | 3.2976 | 3.8333 | 3.8975 | 6.5026 | 6.9048 | 6.9875 |
| (0.375, 0.333, 0.333) | 3.2391 | 3.8246 | 3.9288 | 6.5940 | 6.9164 | 6.9744 |
| (0.5, 0.333, 0) | 3.2924 | 3.8478 | 3.9189 | 6.5038 | 6.9630 | 7.0370 |
| (0, 0.5, 0) | 3.4171 | 3.7627 | 3.8693 | 6.5044 | 6.8958 | 7.0043 |
| (0.5, 0.5, 0.167) | 3.2779 | 3.8526 | 3.9133 | 6.5046 | 6.9387 | 7.0532 |
| (0.375, 0.5, 0.5) | 3.2356 | 3.8422 | 3.9250 | 6.5964 | 6.8891 | 6.9631 |
| (0.375, −0.167, 0) | 3.3042 | 3.8441 | 3.9248 | 6.5265 | 6.9382 | 6.9903 |
| (0, 0.333, 0) | 3.3739 | 3.7580 | 3.9004 | 6.5077 | 6.9135 | 7.0004 |
| (0.25, −0.167, 0) | 3.3057 | 3.8127 | 3.9230 | 6.5080 | 6.9248 | 7.0205 |
| (0.375, 0.333, −0.333) | 3.2580 | 3.8381 | 3.9239 | 6.5826 | 6.9517 | 6.9552 |
| (0.25, 0.333, 0) | 3.3270 | 3.7910 | 3.9072 | 6.5087 | 6.9457 | 6.9930 |
| (0.5, 0.333, −0.167) | 3.2772 | 3.8446 | 3.9228 | 6.5563 | 6.9790 | 7.0153 |
| (0.375, 0.333, 0.167) | 3.2730 | 3.8218 | 3.9222 | 6.5474 | 6.9200 | 6.9537 |
| (0.375, 0.5, 0.333) | 3.2496 | 3.8312 | 3.9191 | 6.6033 | 6.9026 | 6.9681 |
| (0.375, 0.333, 0) | 3.2978 | 3.8244 | 3.9187 | 6.5176 | 6.9622 | 6.9959 |
| (0.375, 0.333, −0.167) | 3.2912 | 3.8349 | 3.9173 | 6.5290 | 6.9921 | 7.0100 |
| (0.375, 0.5, −0.333) | 3.2575 | 3.8544 | 3.9134 | 6.5247 | 6.9132 | 7.0016 |
| (0.25, −0.333, 0.5) | 3.2695 | 3.8184 | 3.9128 | 6.6128 | 6.8793 | 6.9872 |
| (0.375, −0.333, 0.167) | 3.2854 | 3.8291 | 3.9126 | 6.5690 | 6.9828 | 6.9907 |
| (0.125, 0.333, −0.167) | 3.3665 | 3.7707 | 3.8915 | 6.5195 | 6.9870 | 7.0393 |
| (0.25, 0.333, 0.333) | 3.2786 | 3.7899 | 3.9120 | 6.6683 | 6.9479 | 6.9520 |
| (0.25, 0.333, 0.167) | 3.3045 | 3.7845 | 3.9119 | 6.5797 | 6.9087 | 6.9661 |
| (0.25, −0.333, 0.333) | 3.2711 | 3.8049 | 3.9118 | 6.6887 | 6.9213 | 6.9431 |
| (0.25, 0.333, 0.5) | 3.2805 | 3.8019 | 3.9069 | 6.6876 | 6.9242 | 6.9513 |
| (0.375, 0.5, 0.167) | 3.2826 | 3.8270 | 3.9066 | 6.5414 | 6.9336 | 6.9877 |
| (0.125, 0.333, 0.167) | 3.3499 | 3.7593 | 3.9022 | 6.5754 | 6.9076 | 6.9991 |
| (0.25, 0.333, −0.333) | 3.3083 | 3.8093 | 3.8999 | 6.5767 | 6.9897 | 6.9989 |
| (0.25, −0.333, 0.167) | 3.2995 | 3.8048 | 3.8989 | 6.5847 | 6.9581 | 6.9898 |
| (0.25, 0.5, −0.333) | 3.3213 | 3.8313 | 3.8773 | 6.5334 | 6.9510 | 6.9791 |
| (0.125, −0.333, 0.167) | 3.3362 | 3.7751 | 3.8971 | 6.5988 | 6.9427 | 7.0085 |
| (0, 0.333, −0.167) | 3.3712 | 3.7574 | 3.8957 | 6.5734 | 6.9665 | 7.0334 |
| (0.125, −0.333, 0.333) | 3.3280 | 3.7752 | 3.8950 | 6.7438 | 6.9511 | 6.9674 |
| (0.125, 0.333, 0.333) | 3.3367 | 3.7606 | 3.8935 | 6.7093 | 6.9693 | 6.9817 |
| (0, 0.333, 0.167) | 3.3710 | 3.7583 | 3.8926 | 6.5488 | 6.9453 | 6.9854 |
| (0.25, 0.5, 0.333) | 3.2942 | 3.8069 | 3.8913 | 6.6706 | 6.9152 | 6.9400 |
| (0.25, 0.5, 0.5) | 3.2944 | 3.8217 | 3.8884 | 6.6471 | 6.9068 | 6.9281 |
| (0.25, 0.5, 0.167) | 3.3161 | 3.7992 | 3.8866 | 6.5739 | 6.9370 | 6.9556 |
| (0.125, −0.333, 0.5) | 3.3349 | 3.7823 | 3.8862 | 6.6996 | 6.9174 | 7.0015 |
| (0.125, 0.333, 0.5) | 3.3435 | 3.7671 | 3.8835 | 6.7665 | 6.9413 | 6.9788 |
| (0, 0.333, −0.333) | 3.3686 | 3.7564 | 3.8824 | 6.7253 | 6.9854 | 7.0013 |
| (0.125, 0.333, −0.333) | 3.3586 | 3.7722 | 3.8818 | 6.6329 | 7.0021 | 7.0188 |
| (0, 0.333, 0.333) | 3.3678 | 3.7576 | 3.8796 | 6.6670 | 6.9815 | 6.9937 |
| (0.125, −0.333, −0.333) | 3.3509 | 3.7900 | 3.8787 | 6.5710 | 6.9469 | 6.9843 |
| (0, 0.333, 0.5) | 3.3685 | 3.7563 | 3.8740 | 6.7867 | 6.9660 | 6.9861 |
| (0, 0.5, 0.167) | 3.4155 | 3.7622 | 3.8624 | 6.5591 | 6.9463 | 7.0171 |
| (0.125, 0.5, 0.167) | 3.3768 | 3.7744 | 3.8711 | 6.5851 | 6.9227 | 6.9916 |
| (0.125, 0.5, 0.333) | 3.3676 | 3.7763 | 3.8647 | 6.7262 | 6.9575 | 6.9649 |
| (0.125, 0.5, 0.5) | 3.3741 | 3.7834 | 3.8542 | 6.7421 | 6.9239 | 6.9481 |
| (0.125, 0.5, −0.333) | 3.3904 | 3.7896 | 3.8490 | 6.6009 | 6.9586 | 6.9891 |
| (0, 0.5, 0.333) | 3.4133 | 3.7605 | 3.8485 | 6.6987 | 6.9587 | 6.9962 |
| (0, 0.5, 0.5) | 3.4130 | 3.7592 | 3.8414 | 6.8056 | 6.9377 | 6.9729 |

BoltzTraP2 returned 3.9799 eV for the valence band's top and 6.4521 eV for the conduction band's bottom. Their difference is a gap of 2.472 eV, against 1.674 eV in the run that relaxed the cell, which had rVV10 and other settings, and no Hubbard term. The gap is left as it is, with no hybrid's correction.

A series can swing between its points, so 40 further k-points beside the edges were calculated and kept out of the fit:

| k | V1 calculated | V1 fitted | C1 calculated | C1 fitted |
| --- | --- | --- | --- | --- |
| (0.004, −0.012, −0.007) | 3.9798 | 3.9797 | 6.5227 | 6.5227 |
| (−0.02, −0.009, 0.019) | 3.9794 | 3.9793 | 6.5223 | 6.5222 |
| (−0.012, 0.032, −0.047) | 3.9786 | 3.9786 | 6.5290 | 6.5286 |
| (−0.051, 0.059, 0.038) | 3.9733 | 3.9733 | 6.5187 | 6.5187 |
| (0.004, −0.012, 0.159) | 3.9751 | 3.9752 | 6.5721 | 6.5721 |
| (−0.02, −0.009, 0.185) | 3.9723 | 3.9722 | 6.5766 | 6.5764 |
| (−0.012, 0.032, 0.12) | 3.9753 | 3.9753 | 6.5436 | 6.5435 |
| (−0.051, 0.059, 0.205) | 3.9643 | 3.9644 | 6.5621 | 6.5612 |
| (0.129, −0.012, −0.007) | 3.9669 | 3.9669 | 6.5167 | 6.5168 |
| (0.105, −0.009, 0.019) | 3.9715 | 3.9716 | 6.5248 | 6.5244 |
| (0.113, 0.032, −0.047) | 3.9679 | 3.9678 | 6.5105 | 6.5104 |
| (0.074, 0.059, 0.038) | 3.9732 | 3.9730 | 6.5262 | 6.5261 |
| (0.129, −0.012, 0.159) | 3.9698 | 3.9698 | 6.6095 | 6.6093 |
| (0.105, −0.009, 0.185) | 3.9718 | 3.9718 | 6.6249 | 6.6259 |
| (0.113, 0.032, 0.12) | 3.9710 | 3.9708 | 6.5725 | 6.5720 |
| (0.074, 0.059, 0.205) | 3.9691 | 3.9690 | 6.6213 | 6.6226 |
| (0.129, −0.012, 0.326) | 3.9664 | 3.9664 | 6.7409 | 6.7408 |
| (0.105, −0.009, 0.352) | 3.9656 | 3.9656 | 6.7463 | 6.7454 |
| (0.113, 0.032, 0.286) | 3.9667 | 3.9666 | 6.7063 | 6.7081 |
| (0.074, 0.059, 0.371) | 3.9596 | 3.9594 | 6.7376 | 6.7368 |
| (0.254, 0.488, −0.174) | 3.8757 | 3.8754 | 6.4719 | 6.4718 |
| (0.23, 0.491, −0.148) | 3.8706 | 3.8707 | 6.4700 | 6.4704 |
| (0.238, −0.468, −0.214) | 3.8677 | 3.8689 | 6.4754 | 6.4738 |
| (0.199, −0.441, −0.129) | 3.8612 | 3.8635 | 6.4666 | 6.4676 |
| (0.254, −0.345, −0.174) | 3.8795 | 3.8798 | 6.4555 | 6.4554 |
| (0.23, −0.342, −0.148) | 3.8770 | 3.8773 | 6.4578 | 6.4583 |
| (0.238, −0.302, −0.214) | 3.8911 | 3.8903 | 6.4632 | 6.4625 |
| (0.199, −0.274, −0.129) | 3.8952 | 3.8941 | 6.4670 | 6.4678 |
| (0.254, −0.178, −0.174) | 3.9208 | 3.9207 | 6.4654 | 6.4654 |
| (0.23, −0.175, −0.148) | 3.9213 | 3.9212 | 6.4688 | 6.4690 |
| (0.238, −0.135, −0.214) | 3.9330 | 3.9332 | 6.4755 | 6.4759 |
| (0.199, −0.108, −0.129) | 3.9394 | 3.9396 | 6.4827 | 6.4831 |
| (0.379, 0.488, −0.174) | 3.9032 | 3.9032 | 6.4820 | 6.4821 |
| (0.355, 0.491, −0.148) | 3.8984 | 3.8980 | 6.4748 | 6.4749 |
| (0.363, −0.468, −0.214) | 3.8996 | 3.8998 | 6.4756 | 6.4751 |
| (0.324, −0.441, −0.129) | 3.8875 | 3.8870 | 6.4591 | 6.4592 |
| (0.379, −0.345, −0.174) | 3.9030 | 3.9031 | 6.4595 | 6.4595 |
| (0.355, −0.342, −0.148) | 3.8971 | 3.8972 | 6.4563 | 6.4563 |
| (0.363, −0.302, −0.214) | 3.9091 | 3.9092 | 6.4597 | 6.4595 |
| (0.324, −0.274, −0.129) | 3.9005 | 3.9003 | 6.4584 | 6.4578 |

Over all the bands, weighted by how near each level is to its edge, the root mean square miss is 0.5 meV. The series overshoots the calculated edges by 3 meV at most.

### Valleys and band edges

A valley is a minimum of a band's distance from the gap. Minima with a barrier of under 15 meV between them count as one valley, which is placed at a point of symmetry if it holds one, and its depth is that of its lowest point. These lie within 0.3 eV of their edge. Copies are those that symmetry makes, less any that are joined in that way, and more copies or bands hold more carriers at the same energy. Each band here holds one electron to a cell, since the two spins are counted apart.

| Carriers | k | Depth (eV) | Copies | Bands |
| --- | --- | --- | --- | --- |
| holes | (0, 0, 0) | 0.000 | 1 | 1 |
| holes | (0.403, −0.333, −0.208) | 0.114 | 2 | 1 |
| electrons | (0.306, −0.333, −0.167) | 0.000 | 2 | 1 |

The highest valence band is 0.14 eV wide among the calculated points, and the lowest conduction band 0.35 eV.

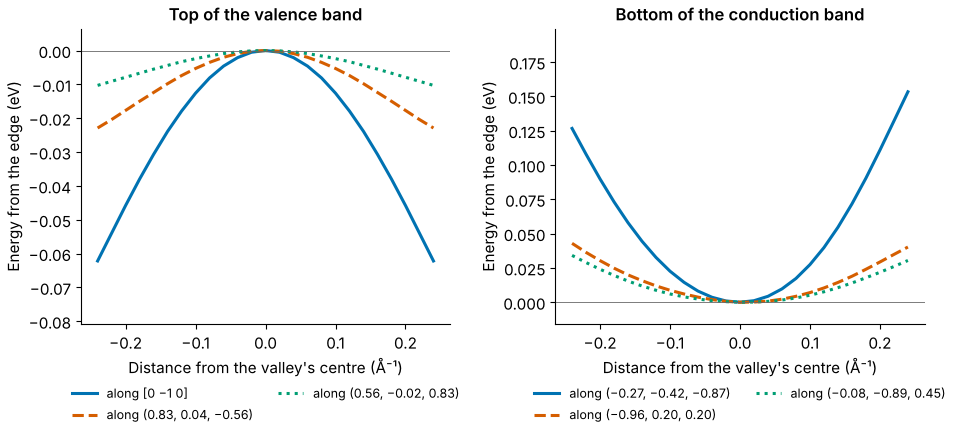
The interpolated bands of Cr2Se2O7 (S2) near each edge, in r²SCAN+U, along the three principal axes of that side's conductivity. Thick lines are the band at the edge, and thin ones any of the next three that come into view. The two panels have their own scales.

The band at the holes' edge, in eV from that edge, through k = (0, 0, 0):

| Distance (Å⁻¹) | Along [0 −1 0] | Along (0.83, 0.04, −0.56) | Along (0.56, −0.02, 0.83) |
| --- | --- | --- | --- |
| −0.24 | −0.0622 | −0.0229 | −0.0103 |
| −0.22 | −0.0540 | −0.0204 | −0.0091 |
| −0.20 | −0.0458 | −0.0177 | −0.0079 |
| −0.18 | −0.0380 | −0.0150 | −0.0067 |
| −0.16 | −0.0307 | −0.0124 | −0.0055 |
| −0.14 | −0.0239 | −0.0098 | −0.0044 |
| −0.12 | −0.0179 | −0.0074 | −0.0033 |
| −0.10 | −0.0126 | −0.0053 | −0.0024 |
| −0.08 | −0.0081 | −0.0035 | −0.0016 |
| −0.06 | −0.0046 | −0.0020 | −0.0009 |
| −0.04 | −0.0021 | −0.0009 | −0.0004 |
| −0.02 | −0.0005 | −0.0002 | −0.0001 |
| 0.00 | 0.0000 | 0.0000 | 0.0000 |
| 0.02 | −0.0005 | −0.0002 | −0.0001 |
| 0.04 | −0.0021 | −0.0009 | −0.0004 |
| 0.06 | −0.0046 | −0.0020 | −0.0009 |
| 0.08 | −0.0081 | −0.0035 | −0.0016 |
| 0.10 | −0.0126 | −0.0053 | −0.0024 |
| 0.12 | −0.0179 | −0.0074 | −0.0033 |
| 0.14 | −0.0239 | −0.0098 | −0.0044 |
| 0.16 | −0.0307 | −0.0124 | −0.0055 |
| 0.18 | −0.0380 | −0.0150 | −0.0067 |
| 0.20 | −0.0458 | −0.0177 | −0.0079 |
| 0.22 | −0.0540 | −0.0204 | −0.0091 |
| 0.24 | −0.0622 | −0.0229 | −0.0103 |

Its rise is its mean move away from the gap at ±0.04 Å⁻¹, and a parabola has m/mₑ = 3.81 eV Å² × k² over that rise. These masses are the fitted series' at this one point, and the next section's average over all the warm carriers. A rise that is smaller than the fit's miss of 0.5 meV gives only a rough one.

| Along | Rise (meV) | Mass (mₑ) |
| --- | --- | --- |
| [0 −1 0] | 2.10 | 2.9 |
| (0.83, 0.04, −0.56) | 0.90 | 6.8 |
| (0.56, −0.02, 0.83) | 0.40 | 15 |

The band at the electrons' edge, in eV from that edge, through k = (0.306, −0.333, −0.167):

| Distance (Å⁻¹) | Along (−0.27, −0.42, −0.87) | Along (−0.96, 0.20, 0.20) | Along (−0.08, −0.89, 0.45) |
| --- | --- | --- | --- |
| −0.24 | 0.1266 | 0.0429 | 0.0341 |
| −0.22 | 0.1078 | 0.0363 | 0.0289 |
| −0.20 | 0.0898 | 0.0303 | 0.0240 |
| −0.18 | 0.0731 | 0.0248 | 0.0195 |
| −0.16 | 0.0579 | 0.0199 | 0.0154 |
| −0.14 | 0.0444 | 0.0157 | 0.0118 |
| −0.12 | 0.0326 | 0.0119 | 0.0087 |
| −0.10 | 0.0226 | 0.0087 | 0.0060 |
| −0.08 | 0.0145 | 0.0060 | 0.0039 |
| −0.06 | 0.0081 | 0.0037 | 0.0023 |
| −0.04 | 0.0036 | 0.0019 | 0.0011 |
| −0.02 | 0.0009 | 0.0006 | 0.0004 |
| 0.00 | 0.0000 | 0.0000 | 0.0000 |
| 0.02 | 0.0011 | 0.0001 | 0.0001 |
| 0.04 | 0.0043 | 0.0008 | 0.0006 |
| 0.06 | 0.0097 | 0.0022 | 0.0016 |
| 0.08 | 0.0173 | 0.0043 | 0.0031 |
| 0.10 | 0.0274 | 0.0070 | 0.0051 |
| 0.12 | 0.0398 | 0.0104 | 0.0076 |
| 0.14 | 0.0546 | 0.0144 | 0.0106 |
| 0.16 | 0.0716 | 0.0189 | 0.0140 |
| 0.18 | 0.0904 | 0.0240 | 0.0178 |
| 0.20 | 0.1108 | 0.0293 | 0.0218 |
| 0.22 | 0.1320 | 0.0348 | 0.0260 |
| 0.24 | 0.1533 | 0.0402 | 0.0304 |

Its rises and masses are found in the same way.

| Along | Rise (meV) | Mass (mₑ) |
| --- | --- | --- |
| (−0.27, −0.42, −0.87) | 3.95 | 1.5 |
| (−0.96, 0.20, 0.20) | 1.35 | 4.5 |
| (−0.08, −0.89, 0.45) | 0.85 | 7.2 |

### Effective masses

The mass that counts for conduction averages over every valley and band that the carriers occupy. With one time τ between collisions, σ = ne²τ/m, so the calculated σ/τ and n give the tensor 1/m without any knowledge of τ.

For holes at 300 K, BoltzTraP2 returned these densities and conductivities, with σ/τ in 10¹⁶ S/(m s):

| Fermi level into the band (eV) | Holes per cm³ | xx | xy | xz | yy | yz | zz |
| --- | --- | --- | --- | --- | --- | --- | --- |
| −0.280 | 1.30×10¹⁶ | 0.0008 | −0.0001 | −0.0002 | 0.0049 | 0.0002 | 0.0006 |
| −0.260 | 2.82×10¹⁶ | 0.0017 | −0.0002 | −0.0005 | 0.0105 | 0.0004 | 0.0013 |
| −0.240 | 6.11×10¹⁶ | 0.0036 | −0.0004 | −0.0010 | 0.0228 | 0.0008 | 0.0028 |
| −0.220 | 1.32×10¹⁷ | 0.0078 | −0.0009 | −0.0022 | 0.0495 | 0.0018 | 0.0060 |
| −0.200 | 2.87×10¹⁷ | 0.0168 | −0.0019 | −0.0048 | 0.1072 | 0.0040 | 0.0131 |
| −0.180 | 6.22×10¹⁷ | 0.0365 | −0.0042 | −0.0104 | 0.2324 | 0.0086 | 0.0283 |
| −0.160 | 1.35×10¹⁸ | 0.0790 | −0.0091 | −0.0225 | 0.5034 | 0.0186 | 0.0614 |
| −0.140 | 2.92×10¹⁸ | 0.1711 | −0.0198 | −0.0487 | 1.0899 | 0.0402 | 0.1328 |
| −0.120 | 6.32×10¹⁸ | 0.3698 | −0.0428 | −0.1053 | 2.3569 | 0.0868 | 0.2871 |
| −0.100 | 1.37×10¹⁹ | 0.7973 | −0.0922 | −0.2267 | 5.0823 | 0.1867 | 0.6187 |
| −0.080 | 2.94×10¹⁹ | 1.7084 | −0.1977 | −0.4842 | 10.8937 | 0.3983 | 1.3242 |
| −0.060 | 6.26×10¹⁹ | 3.6135 | −0.4189 | −1.0173 | 23.0584 | 0.8346 | 2.7940 |

Between those rows, the 1.0×10¹⁷ holes per cm³ of a net doping of 10¹⁷ have this σ/τ, in the same unit:

```
    0.005862    -0.000678    -0.001672
   -0.000678     0.037349     0.001378
   -0.001672     0.001378     0.004553
```

Dividing by ne²/mₑ = 0.2818, also in that unit, gives 1/m in 1/mₑ:

```
    0.02080    -0.00240    -0.00593
   -0.00240     0.13254     0.00489
   -0.00593     0.00489     0.01616
```

Its principal masses are 7.5 along [0 1 0], over 30 along (0.83, 0.04, −0.56) and over 30 along (0.56, −0.02, 0.83). The conductivity mass of grains side by side is their harmonic mean, 17.7 mₑ. The Fermi level lies 0.227 eV from the edge, inside the gap, where one parabolic band of free electrons would hold 3.82×10¹⁵ per cm³. The density-of-states mass is therefore (1.00×10¹⁷/3.82×10¹⁵)^(2/3) = 8.82 mₑ.

With four different tenths of the k-points left out of the fit, though never the two at the edges, the conductivity mass is 17.72, 17.72, 17.71 and 17.70. Its largest change, 0.020 mₑ, is taken as the error from the sampling.

For electrons at 300 K, BoltzTraP2 returned these densities and conductivities, with σ/τ in 10¹⁶ S/(m s):

| Fermi level into the band (eV) | Electrons per cm³ | xx | xy | xz | yy | yz | zz |
| --- | --- | --- | --- | --- | --- | --- | --- |
| −0.252 | 1.36×10¹⁶ | 0.0062 | 0.0020 | 0.0043 | 0.0072 | 0.0071 | 0.0183 |
| −0.232 | 2.94×10¹⁶ | 0.0134 | 0.0043 | 0.0093 | 0.0156 | 0.0153 | 0.0397 |
| −0.212 | 6.37×10¹⁶ | 0.0290 | 0.0093 | 0.0202 | 0.0338 | 0.0332 | 0.0861 |
| −0.192 | 1.38×10¹⁷ | 0.0630 | 0.0202 | 0.0439 | 0.0732 | 0.0720 | 0.1866 |
| −0.172 | 2.99×10¹⁷ | 0.1364 | 0.0437 | 0.0950 | 0.1587 | 0.1559 | 0.4044 |
| −0.152 | 6.49×10¹⁷ | 0.2956 | 0.0946 | 0.2059 | 0.3438 | 0.3378 | 0.8763 |
| −0.132 | 1.40×10¹⁸ | 0.6399 | 0.2049 | 0.4459 | 0.7441 | 0.7315 | 1.8974 |
| −0.112 | 3.04×10¹⁸ | 1.3834 | 0.4433 | 0.9647 | 1.6083 | 1.5816 | 4.1035 |
| −0.092 | 6.55×10¹⁸ | 2.9814 | 0.9565 | 2.0823 | 3.4646 | 3.4098 | 8.8514 |
| −0.072 | 1.41×10¹⁹ | 6.3836 | 2.0532 | 4.4730 | 7.4106 | 7.3067 | 18.9869 |
| −0.052 | 2.98×10¹⁹ | 13.4860 | 4.3603 | 9.5135 | 15.6211 | 15.4611 | 40.2645 |
| −0.032 | 6.19×10¹⁹ | 27.7528 | 9.0655 | 19.8440 | 31.9984 | 31.9165 | 83.4922 |

Between those rows, the 1.0×10¹⁷ electrons per cm³ of a net doping of 10¹⁷ have this σ/τ, in the same unit:

```
    0.045569     0.014588     0.031739
    0.014588     0.053002     0.052082
    0.031739     0.052082     0.135077
```

Dividing by ne²/mₑ = 0.2818, also in that unit, gives 1/m in 1/mₑ:

```
    0.16171     0.05177     0.11263
    0.05177     0.18809     0.18482
    0.11263     0.18482     0.47935
```

Its principal masses are 1.7 along (0.27, 0.42, 0.87), 7.9 along (0.96, −0.20, −0.20) and 10 along (0.08, 0.89, −0.45). The conductivity mass of grains side by side is their harmonic mean, 3.62 mₑ. The Fermi level lies 0.201 eV from the edge, inside the gap, where one parabolic band of free electrons would hold 1.07×10¹⁶ per cm³. The density-of-states mass is therefore (1.00×10¹⁷/1.07×10¹⁶)^(2/3) = 4.43 mₑ.

With four different tenths of the k-points left out of the fit, though never the two at the edges, the conductivity mass is 3.589, 3.582, 3.594 and 3.597. Its largest change, 0.037 mₑ, is taken as the error from the sampling. BoltzTraP2's four fits and sums, for both carriers, took 28 s on 4 CPUs (AMD EPYC).

Hotter carriers reach further from the edge, where a band is no longer a parabola and other valleys begin:

| Carriers | T (K) | Lightest | Middle | Heaviest | Conductivity mass | Density-of-states mass |
| --- | --- | --- | --- | --- | --- | --- |
| holes | 300 | 7.53 | over 30 | over 30 | 17.7 | 8.82 |
| holes | 600 | 13.3 | over 30 | over 30 | 29.4 | 7.71 |
| holes | 900 | 20.2 | over 30 | over 30 | over 30 | 6.67 |
| electrons | 300 | 1.66 | 7.86 | 10.2 | 3.62 | 4.43 |
| electrons | 600 | 1.93 | 11.1 | 14.9 | 4.45 | 4.21 |
| electrons | 900 | 2.33 | 14.1 | 20.0 | 5.45 | 3.82 |

### The undoped crystal

A band holds carriers as N = 2(m kT/2πħ²)^(3/2) levels at its edge would, with m the density-of-states mass above. Heat then excites nᵢ = √(N_c N_v) exp(−E_g/2kT) of each kind. The gap is 2.472 eV, as these bands have it, and is kept at its value for atoms at rest.

| T (K) | N_c (per cm³) | N_v (per cm³) | E_g/2kT | nᵢ (per cm³) | Fermi level above the valence top (eV) |
| --- | --- | --- | --- | --- | --- |
| 300 | 2.34×10²⁰ | 6.58×10²⁰ | 47.81 | 0.673 | 1.249 |
| 600 | 6.13×10²⁰ | 1.52×10²¹ | 23.91 | 4.00×10¹⁰ | 1.260 |
| 900 | 9.74×10²⁰ | 2.25×10²¹ | 15.94 | 1.77×10¹⁴ | 1.269 |

### Limits

A mass's error bar is its largest change when a tenth of the k-points is left out of the fit. That covers the sampling alone, and not the functional or the model. Any open shell's filling is the one in which the run settled, and wasn't compared with others. No Boltzmann mobility is given. Moments that heat has disordered would scatter the carriers and change their bands, which this calculation leaves out. Whether the crystal can be doped is a question for its defects.

## Thermoelectric transport in Cr2Se2O7 (S2)

The bands are VASP's, in r²SCAN, with a Hubbard U where the polymorph has one.

The values are those of state S2, which stands for the polymorph. The bands, and any rates of scattering, are those of the calculation of the carriers.

### From the bands alone

The Seebeck coefficient S is the mean entropy that a carrier takes with it, over its charge. It depends on how the time between collisions changes with energy, and not on its size, so with few carriers, all of one kind, the bands nearly settle it. Rigid bands are filled to each doping. Two simple models show how much it hangs on the scattering: one time for all carriers, and a rate in proportion to the density of states, as sound waves give. σ/τ is the conductivity for each second of that one time. A mean S is tr(σS)/tr σ, in which each direction counts by its conductivity, so off-diagonal terms can put it outside the three entries shown. The second model's rate can turn the sign of S, which is that model's doing and no prediction. Where heat excites about as many carriers as the doping gives, electrons and holes cancel in S, which then hangs on the gap and on the ratio of their times.

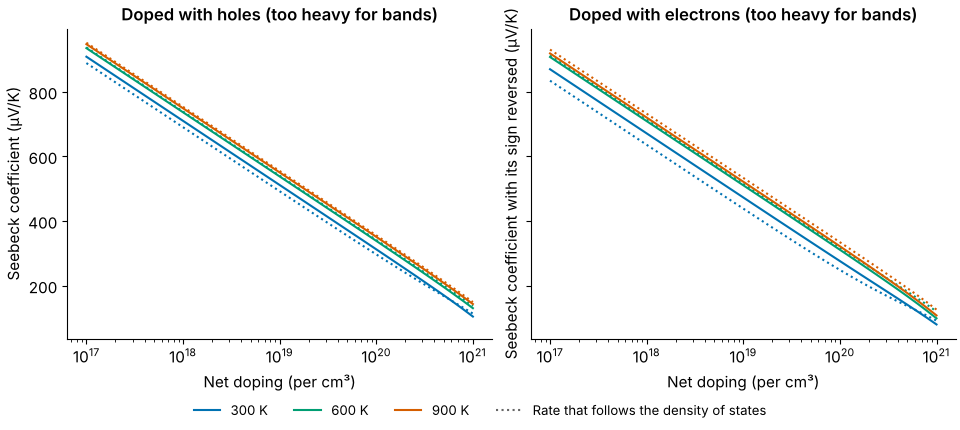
The Seebeck coefficient of Cr2Se2O7 (S2) from its bands alone, for grains side by side. Solid lines give every carrier the same time between collisions, and dotted ones a rate of scattering in proportion to the density of states. Where the carriers are too heavy for bands, the values are only formal.

With holes, which are too heavy for band transport, so that these are formal values, BoltzTraP2's sums give the following, with S in μV/K:

| T (K) | Net doping per cm³ | Fermi level into the band (eV) | S xx | S yy | S zz | Mean S | Mean S in the second model | σ/τ (S/(m s)) |
| --- | --- | --- | --- | --- | --- | --- | --- | --- |
| 300 | 10¹⁷ | −0.227 | +935 | +907 | +899 | +909 | +889 | 1.59×10¹⁴ |
| 300 | 3×10¹⁷ | −0.199 | +840 | +813 | +804 | +814 | +794 | 4.78×10¹⁴ |
| 300 | 10¹⁸ | −0.168 | +737 | +709 | +701 | +710 | +691 | 1.59×10¹⁵ |
| 300 | 3×10¹⁸ | −0.139 | +642 | +614 | +606 | +616 | +596 | 4.77×10¹⁵ |
| 300 | 10¹⁹ | −0.108 | +538 | +510 | +502 | +512 | +492 | 1.59×10¹⁶ |
| 300 | 3×10¹⁹ | −0.079 | +444 | +415 | +407 | +417 | +399 | 4.74×10¹⁶ |
| 300 | 10²⁰ | −0.047 | +342 | +311 | +303 | +313 | +297 | 1.55×10¹⁷ |
| 300 | 3×10²⁰ | −0.016 | +250 | +214 | +207 | +216 | +208 | 4.44×10¹⁷ |
| 300 | 10²¹ | +0.025 | +155 | +98 | +96 | +105 | +114 | 1.24×10¹⁸ |
| 600 | 10¹⁷ | −0.498 | +994 | +923 | +935 | +935 | +937 | 9.58×10¹³ |
| 600 | 3×10¹⁷ | −0.441 | +899 | +828 | +840 | +841 | +843 | 2.87×10¹⁴ |
| 600 | 10¹⁸ | −0.379 | +796 | +724 | +736 | +737 | +739 | 9.58×10¹⁴ |
| 600 | 3×10¹⁸ | −0.322 | +701 | +630 | +642 | +642 | +644 | 2.87×10¹⁵ |
| 600 | 10¹⁹ | −0.260 | +597 | +526 | +538 | +538 | +541 | 9.56×10¹⁵ |
| 600 | 3×10¹⁹ | −0.202 | +502 | +431 | +443 | +443 | +446 | 2.86×10¹⁶ |
| 600 | 10²⁰ | −0.139 | +399 | +326 | +339 | +339 | +342 | 9.40×10¹⁶ |
| 600 | 3×10²⁰ | −0.079 | +304 | +228 | +243 | +242 | +246 | 2.71×10¹⁷ |
| 600 | 10²¹ | −0.006 | +199 | +112 | +134 | +131 | +138 | 7.81×10¹⁷ |
| 900 | 10¹⁷ | −0.777 | +999 | +932 | +949 | +948 | +952 | 6.73×10¹³ |
| 900 | 3×10¹⁷ | −0.692 | +904 | +837 | +855 | +853 | +857 | 2.02×10¹⁴ |
| 900 | 10¹⁸ | −0.599 | +801 | +733 | +751 | +749 | +754 | 6.73×10¹⁴ |
| 900 | 3×10¹⁸ | −0.513 | +706 | +639 | +657 | +654 | +659 | 2.02×10¹⁵ |
| 900 | 10¹⁹ | −0.420 | +602 | +535 | +553 | +551 | +555 | 6.72×10¹⁵ |
| 900 | 3×10¹⁹ | −0.334 | +507 | +440 | +458 | +456 | +460 | 2.01×10¹⁶ |
| 900 | 10²⁰ | −0.240 | +403 | +335 | +354 | +351 | +356 | 6.62×10¹⁶ |
| 900 | 3×10²⁰ | −0.151 | +307 | +238 | +257 | +255 | +260 | 1.92×10¹⁷ |
| 900 | 10²¹ | −0.045 | +197 | +123 | +147 | +143 | +150 | 5.61×10¹⁷ |

With four different tenths of the k-points left out of the fit, the mean S at 300 K and 10¹⁹ holes per cm³ is +511.8, +511.7, +511.8 and +511.8.

With electrons, which are too heavy for band transport, so that these are formal values, BoltzTraP2's sums give the following, with S in μV/K:

| T (K) | Net doping per cm³ | Fermi level into the band (eV) | S xx | S yy | S zz | Mean S | Mean S in the second model | σ/τ (S/(m s)) |
| --- | --- | --- | --- | --- | --- | --- | --- | --- |
| 300 | 10¹⁷ | −0.201 | −856 | −834 | −887 | −870 | −835 | 7.79×10¹⁴ |
| 300 | 3×10¹⁷ | −0.172 | −761 | −739 | −792 | −775 | −740 | 2.34×10¹⁵ |
| 300 | 10¹⁸ | −0.141 | −658 | −636 | −689 | −672 | −636 | 7.79×10¹⁵ |
| 300 | 3×10¹⁸ | −0.113 | −563 | −541 | −594 | −577 | −542 | 2.34×10¹⁶ |
| 300 | 10¹⁹ | −0.081 | −459 | −437 | −490 | −473 | −439 | 7.78×10¹⁶ |
| 300 | 3×10¹⁹ | −0.052 | −365 | −343 | −396 | −379 | −346 | 2.33×10¹⁷ |
| 300 | 10²⁰ | −0.018 | −263 | −240 | −293 | −276 | −249 | 7.67×10¹⁷ |
| 300 | 3×10²⁰ | +0.017 | −172 | −146 | −200 | −184 | −170 | 2.24×10¹⁸ |
| 300 | 10²¹ | +0.074 | −75 | −41 | −93 | −80 | −92 | 6.66×10¹⁸ |
| 600 | 10¹⁷ | −0.451 | −903 | −873 | −919 | −908 | −912 | 6.33×10¹⁴ |
| 600 | 3×10¹⁷ | −0.394 | −808 | −778 | −824 | −813 | −818 | 1.90×10¹⁵ |
| 600 | 10¹⁸ | −0.332 | −705 | −674 | −720 | −709 | −714 | 6.33×10¹⁵ |
| 600 | 3×10¹⁸ | −0.275 | −610 | −580 | −625 | −615 | −619 | 1.90×10¹⁶ |
| 600 | 10¹⁹ | −0.212 | −506 | −476 | −522 | −511 | −516 | 6.33×10¹⁶ |
| 600 | 3×10¹⁹ | −0.155 | −411 | −381 | −427 | −416 | −421 | 1.89×10¹⁷ |
| 600 | 10²⁰ | −0.090 | −307 | −276 | −322 | −311 | −318 | 6.24×10¹⁷ |
| 600 | 3×10²⁰ | −0.027 | −211 | −178 | −224 | −214 | −225 | 1.82×10¹⁸ |
| 600 | 10²¹ | +0.061 | −101 | −61 | −106 | −99 | −121 | 5.32×10¹⁸ |
| 900 | 10¹⁷ | −0.712 | −920 | −894 | −926 | −919 | −931 | 5.17×10¹⁴ |
| 900 | 3×10¹⁷ | −0.627 | −826 | −799 | −832 | −824 | −836 | 1.55×10¹⁵ |
| 900 | 10¹⁸ | −0.534 | −722 | −695 | −728 | −720 | −732 | 5.17×10¹⁵ |
| 900 | 3×10¹⁸ | −0.448 | −627 | −601 | −633 | −626 | −638 | 1.55×10¹⁶ |
| 900 | 10¹⁹ | −0.355 | −524 | −497 | −529 | −522 | −534 | 5.16×10¹⁶ |
| 900 | 3×10¹⁹ | −0.269 | −429 | −402 | −434 | −427 | −439 | 1.54×10¹⁷ |
| 900 | 10²⁰ | −0.173 | −324 | −297 | −329 | −322 | −335 | 5.09×10¹⁷ |
| 900 | 3×10²⁰ | −0.081 | −227 | −200 | −231 | −224 | −239 | 1.48×10¹⁸ |
| 900 | 10²¹ | +0.041 | −116 | −88 | −114 | −108 | −126 | 4.26×10¹⁸ |

With four different tenths of the k-points left out of the fit, the mean S at 300 K and 10¹⁹ electrons per cm³ is −472.7, −471.8, −472.6 and −472.6.

### Limits

The error bar on a Seebeck coefficient from the bands alone is its largest change when a tenth of the k-points is left out of the fit. That covers the sampling alone, and not the functional or the model. U − J is 2.2 eV on Cr d, as fixed by matching HSE06's moment in this compound. The moments were started parallel, as in the lowest of the calculated orders, and the cell ended with 12.0 μB. That state is kept at every temperature. That parts the two spins' edges by 1131 meV for holes and 418 meV for electrons. Once heat disorders the moments both spins would count alike, which can double a band's effective density of states and add up to (k/e) ln 2 to the size of its Seebeck coefficient. Any open shell's filling is the one in which the run settled, and wasn't compared with others. No power factor is given. Moments that heat has disordered would scatter the carriers and change their bands, which this calculation leaves out. The holes are so heavy that they may hop, and the Seebeck coefficient of a band then doesn't apply. The electrons are so heavy that they may hop, and the Seebeck coefficient of a band then doesn't apply. The bands are taken as rigid, and as they are at 0 K. Whether the crystal can be doped so far, or survives these temperatures, isn't decided here.
